# Simulated properties of Ba5VSe4N2, polymorph S6

The nominal charges in Ba5VSe4N2 are Ba +2, V +4, Se -2 and N -3. A structure search gave the polymorphs and their orderings their names. “The learned potential” is the interatomic potential of that search. Our DFT code, like VASP, is a plane-wave DFT code. These logs supplement a report on the compound, whose other calculations supply the inputs that aren't derived here.

S6, an ordered state, as partly relaxed in r²SCAN+rVV10 with no U, in fractional coordinates:
P1; a 6.449, b 6.733, c 33.104, α 90.1, β 90.0, γ 90.0
Ba 0.955 0.034 0.505
Ba 0.954 0.893 0.792
Ba 0.455 0.043 0.620
Ba 0.458 0.540 0.507
Ba 0.456 0.402 0.009
Ba 0.913 0.315 0.717
Ba 0.458 0.395 0.813
Ba 0.412 0.624 0.695
Ba 0.960 0.537 0.598
Ba 0.957 0.398 0.906
Ba 0.956 0.896 0.000
Ba 0.952 0.073 0.302
Ba 0.974 0.870 0.192
Ba 0.458 0.904 0.111
Ba 0.455 0.047 0.411
Ba 0.455 0.899 0.905
Ba 0.474 0.559 0.317
Ba 0.452 0.357 0.209
Ba 0.955 0.386 0.103
Ba 0.959 0.532 0.398
V 0.448 0.061 0.728
V 0.948 0.878 0.682
V 0.457 0.848 0.242
V 0.957 0.583 0.268
Se 0.455 0.039 0.511
Se 0.452 0.895 0.799
Se 0.953 0.035 0.610
Se 0.955 0.899 0.898
Se 0.958 0.534 0.499
Se 0.960 0.411 0.809
Se 0.462 0.522 0.604
Se 0.457 0.398 0.911
Se 0.456 0.903 0.005
Se 0.452 0.089 0.303
Se 0.957 0.887 0.097
Se 0.955 0.029 0.402
Se 0.956 0.394 0.006
Se 0.952 0.337 0.208
Se 0.455 0.409 0.111
Se 0.458 0.548 0.411
N 0.187 0.985 0.706
N 0.484 0.310 0.736
N 0.687 0.957 0.703
N 0.985 0.629 0.675
N 0.212 0.709 0.256
N 0.437 0.953 0.194
N 0.713 0.722 0.254
N 0.937 0.478 0.315
Ba has 5 or 6 Se/N at 2.56–3.63 Å (uncounted ones from 3.32); V has 4 Se/N at 1.71–2.61 Å.
By those neighbours, the Ba polyhedra share corners and edges with one another and form a three-dimensional network; the V polyhedra share corners with one another and form chains. All the bonds between cations and anions together form a three-dimensional network.

A calculation below may use another cell or other axes, or relax the structure again.

## Magnetism of Ba5VSe4N2, polymorph S6

These runs look for the magnetic ground state. They fix a Hubbard U, try several fillings of the open shells, and go on to compare spin orders where there are any to compare.

Starting structure, polymorph S6, from a relaxation in r²SCAN+rVV10 that didn't meet its tolerances
atoms  volume (Å³ an atom)
48     29.947

Our DFT code, linear response in r²SCAN+U, polymorph S6, in a first state, with U in = V 4.0 eV, cell repeated 2×1×1
Crystal: 96 atoms, lattice volume = 2874.943 Å³
V (atom 8 and its equivalents): n₀ = 3.6025, χ₀ = -0.5775 eV⁻¹, χ = -0.1474 eV⁻¹, U = 5.030 eV
V (atom 9 and its equivalents): n₀ = 3.5979, χ₀ = -0.5807 eV⁻¹, χ = -0.1475 eV⁻¹, U = 5.038 eV
V (atom 10 and its equivalents): n₀ = 3.6112, χ₀ = -0.5766 eV⁻¹, χ = -0.1469 eV⁻¹, U = 5.053 eV
V (atom 11 and its equivalents): n₀ = 3.6136, χ₀ = -0.5895 eV⁻¹, χ = -0.1476 eV⁻¹, U = 5.058 eV

Our DFT code, linear response in r²SCAN+U, polymorph S6, in the lowest state of the search below, with U in = V 5.04 eV, cell repeated 2×1×1
Crystal: 96 atoms, lattice volume = 2874.943 Å³
V (atom 8 and its equivalents): n₀ = 3.5769, χ₀ = -0.5247 eV⁻¹, χ = -0.1449 eV⁻¹, U = 4.981 eV
V (atom 9 and its equivalents): n₀ = 3.5723, χ₀ = -0.5275 eV⁻¹, χ = -0.1450 eV⁻¹, U = 4.988 eV
V (atom 10 and its equivalents): n₀ = 3.5862, χ₀ = -0.5205 eV⁻¹, χ = -0.1442 eV⁻¹, U = 4.996 eV
V (atom 11 and its equivalents): n₀ = 3.5896, χ₀ = -0.5328 eV⁻¹, χ = -0.1449 eV⁻¹, U = 5.011 eV

U by element, polymorph S6. The U used comes from the state before the last search, as the mean over that element's sites, and the last column is how far it moves when recalculated in that search's lowest state
element  U used (eV)  from             change (eV)
V        5.04         linear response  -0.05

Occupation-matrix control in r²SCAN+U, polymorph S6, V with 1 electrons on three of the cell's four V ions, over which the whole cell's energy is shared, while the others start as they last ended: 5 of 5 starts converged, and the lowest 5 end within 1 meV an ion of each other
above lowest (eV an ion)  gap (eV)  moments (μB)
0.0000                    1.24      N |m| 0.19 to 0.37 V |m| 1.02 to 1.07

Occupation-matrix control in r²SCAN+U, polymorph S6, V with 2 electrons on one of the cell's four V ions, over which the whole cell's energy is shared, while the others start as they last ended: 12 of 12 starts converged, and the lowest 12 end within 1 meV an ion of each other
above lowest (eV an ion)  gap (eV)  moments (μB)
0.0000                    1.24      N |m| 0.19 to 0.37 V |m| 1.02 to 1.07

Our DFT code, U-ramping in r²SCAN+U, polymorph S6 (some columns)
ramp step   1: up U = 0.0000 eV  F+E_penalty+E_count = -221776.29043074 eV  (n_scf = 24, accepted)
ramp step   2: up U = 0.2500 eV  F+E_penalty+E_count = -221775.25196681 eV  (n_scf = 13, accepted)
ramp step   3: up U = 0.5000 eV  F+E_penalty+E_count = -221774.22021571 eV  (n_scf = 13, accepted)
ramp step   4: up U = 1.0000 eV  F+E_penalty+E_count = -221772.17783984 eV  (n_scf = 16, accepted)
ramp step   5: up U = 1.5000 eV  F+E_penalty+E_count = -221770.16525714 eV  (n_scf = 17, accepted)
ramp step   6: up U = 2.2500 eV  F+E_penalty+E_count = -221767.20631578 eV  (n_scf = 20, accepted)
ramp step   7: up U = 3.0000 eV  F+E_penalty+E_count = -221764.32427891 eV  (n_scf = 21, accepted)
ramp step   8: up U = 3.7500 eV  F+E_penalty+E_count = -221761.52413563 eV  (n_scf = 21, accepted)
ramp step   9: up U = 4.5000 eV  F+E_penalty+E_count = -221758.81143779 eV  (n_scf = 22, accepted)
ramp step  10: up U = 5.0400 eV  F+E_penalty+E_count = -221756.91608132 eV  (n_scf = 22, accepted)

The routes to the ground state at that U, polymorph S6. Each is named for its start, which the run is free to leave. The fillings tried have the nominal charge's count of electrons, or one within an electron of it. Where none of them beat the state that the search began with, an element's lowest filling is that state's
route                          E (eV)         gap (eV)  moments (μB)
lowest of all                  -221756.91608  1.24      N -0.35,-0.19,-0.35,-0.19,-0.37,-0.20,-0.37,-0.20 V +1.03,+1.02,+1.07,+1.04
each element's lowest filling  -221756.91604  1.239     N -0.35,-0.19,-0.35,-0.19,-0.37,-0.20,-0.37,-0.20 V +1.03,+1.02,+1.07,+1.04
Our code's search              -221756.91608  1.24      N -0.35,-0.19,-0.35,-0.19,-0.37,-0.20,-0.37,-0.20 V +1.03,+1.02,+1.07,+1.04
U-ramping                      -221756.91608  1.24      N -0.35,-0.19,-0.35,-0.19,-0.37,-0.20,-0.37,-0.20 V +1.03,+1.02,+1.07,+1.04

The state that goes on, after relaxation of the cell and atoms in r²SCAN+U+D4, polymorph S6
state      atoms  volume (Å³ an atom)  space group  E (eV)         gap (eV)  moments (μB)
filling 1  48     30.536               P1           -221761.92697  1.244     N -0.38,-0.22,-0.37,-0.22,-0.43,-0.23,-0.44,-0.23 V +1.12,+1.11,+1.20,+1.16

The primitive cell to which the supercells and wavevectors below refer, and its spins, polymorph S6
a =   6.4889   0.0019   0.0006  (Å; length 6.489)
b =   0.0015   6.7712   0.0050  (Å; length 6.771)
c =  -0.0016   0.0059  33.3586  (Å; length 33.359)
element  fractional position   moment (μB)
V        0.4218 0.0694 0.7280  +1.12
V        0.9222 0.8737 0.6821  +1.11
V        0.4725 0.8460 0.2398  +1.20
V        0.9726 0.5844 0.2695  +1.16

Collinear spin orders in r²SCAN+U, polymorph S6: the lowest 14 of 32, each against parallel spins in its own supercell (rows of the matrix on the primitive cell)
supercell    spins     above parallel (meV a primitive cell)  gap (eV)
100/011/002  uduuduuu  0.587                                  1.24
100/011/002  uuuuuudd  6.607                                  1.45
100/011/002  uduududd  7.199                                  1.46
100/011/002  uuuuuddd  178.956                                1.46
101/011/002  uuuudduu  206.020                                1.14
101/010/002  uuuudduu  218.668                                1.11
100/011/002  uduuduud  244.388                                1.45
101/011/002  uuuuuudd  283.775                                1.51
100/010/001  uduu      342.446                                1.26
100/011/002  uuuudduu  342.875                                1.25
100/011/002  uduuuddd  349.490                                1.54
100/011/002  uuuudddd  349.500                                1.55
100/010/001  uuud      482.069                                1.61
100/011/002  uuuduudu  482.132                                1.61

The order that is called the lowest from here on, polymorph S6
uuuu in 100/010/001

Heisenberg fit, E = −Σ J s·s′ over pairs of unit spins within 13.5 Å, polymorph S6: 32 orders, rms energy 522.491 meV, rms miss of an order that is left out 6.160 meV
pair  distance (Å)  pairs a cell  J (meV)         error (meV)
V–V   3.82–3.83     4             102.945         11.623
V–V   6.04–6.04     2             1.013           16.385
V–V   6.49–6.49     4             10.384          0.352
V–V   6.52–6.52     2             0.408           17.873
V–V   6.77–6.77     4             -0.340          0.332
V–V   8.86–8.86     2             not determined
V–V   9.19–9.19     2             not determined
V–V   9.38–9.38     8             0.240           0.168
V–V   9.94–9.94     4             not determined
V–V   10.98–10.99   2             not determined
V–V   11.25–11.26   2             not determined
V–V   12.25–12.25   2             not determined
V–V   12.73–12.73   2             not determined
V–V   12.75–12.76   2             not determined
V–V   12.98–12.99   6             not determined

Our DFT code, HSE06, polymorph S6, the lowest order, run in supercell 100/011/002
Crystal: 96 atoms, lattice volume = 2931.409 Å³
Magnetization: 8.0000 μB (552.0000 up, 544.0000 down)
Absolute magnetization: 14.6758 μB (∫|ρ↑−ρ↓|, with the PAW one-centre terms)
E sigma→0 (E₀):  -442828.043112 eV

Our DFT code, HSE06, polymorph S6, a rival (uduuduuu in 100/011/002), run in supercell 100/011/002
Crystal: 96 atoms, lattice volume = 2931.409 Å³
Magnetization: 4.0000 μB (550.0000 up, 546.0000 down)
Absolute magnetization: 14.6557 μB (∫|ρ↑−ρ↓|, with the PAW one-centre terms)
E sigma→0 (E₀):  -442828.042360 eV

Classical Monte Carlo on the fitted couplings, without anisotropy, polymorph S6. Those that aren't determined keep the damped fit's own values. The order parameter m is the root of the spins' share in their strongest wavevector, and the other columns are the largest cell's. χ is from the net moment's mean square with nothing subtracted, so in a cell with a net moment it grows with the cell
T (K)  m, 512 spins  m, 1152 spins  m, 4096 spins  C (k_B a spin)  χ (μB/T a spin)  net moment / saturation  wavevector
29.1   0.644         0.611          0.515          1.00            4.89             0.342                    0 0 0.25
38.6   0.597         0.672          0.546          0.93            0.755            0.152                    0 0 0.25
50     0.601         0.537          0.510          0.93            0.405            0.127                    0 0 0.5
63.4   0.588         0.543          0.458          0.86            1.92             0.313                    0 0 0
78.4   0.607         0.569          0.435          1.11            1.2              0.278                    0 0 0.25
104    0.568         0.588          0.481          1.18            0.783            0.256                    0 0 0.25
138    0.567         0.529          0.497          0.93            0.287            0.176                    0 0.25 0.5
171    0.534         0.559          0.546          1.21            0.0667           0.093                    0 0 0.25
226    0.520         0.522          0.404          1.01            0.365            0.252                    0 0 0
300    0.483         0.449          0.427          1.48            0.0611           0.107                    0 0 0.25
372    0.436         0.408          0.307          1.29            0.131            0.197                    0 0 0
493    0.334         0.260          0.165          1.32            0.014            0.071                    0 0 0.25
610    0.256         0.182          0.109          1.03            0.0035           0.039                    0 0 0.25
809    0.207         0.147          0.086          0.54            0.00136          0.028                    0 0 0.25
1e+03  0.193         0.137          0.078          0.43            0.000784         0.024                    0 0.188 0.75

Peaks in that Monte Carlo, polymorph S6
spins  peak of m's variance (K)  maximum of smoothed C (K)  its height (k_B a spin)
512    91.38                     428                        1.54
1152   87.09                     428                        1.46
4096   94.7                      460                        1.56
peak of m's variance for 8 sets of couplings drawn from the fit's errors, each cooled through half as many temperatures, 512 spins (K): 40.29, 81.24, 59.23, 157.94, 128.51, 183.0, 416.88, 30.39
their standard deviation (K): 125.83
m at the lowest temperature (2 K), from the smallest cell to the largest: 0.657, 0.686, 0.573
the largest cell's strongest wavevector at the 28 temperatures below the peak: 0 0 0.25 at 15; 0 0 0 at 9; 0 0.25 0 at 2; 0 0 0.5 at 2
its highest m there: 0.581, too low to establish an order with one wavevector
m stays large well above the peak of its variance, so that peak may lie below the temperature at which the order is lost

The lowest order after its own relaxation in r²SCAN+U+D4, polymorph S6
state         atoms  volume (Å³ an atom)  space group  E (eV)         gap (eV)  moments (μB)
lowest order  48     30.536               P1           -221761.92697  1.243     N -0.38,-0.22,-0.37,-0.22,-0.43,-0.23,-0.44,-0.23 V +1.12,+1.11,+1.20,+1.16



Our DFT code, the lowest of the runs with spin–orbit coupling, polymorph S6. Fully relativistic potentials give this energy a zero of its own.
r²SCAN+U gives a shell that isn't half full too little orbital moment, in an f shell by several times, so its orbital and total moments here are unreliable
Magnetization: |M| = 3.9998 μB,  M = (+3.9995, +0.0497, -0.0021) μB
E sigma→0 (E₀):  -221432.844733 eV
--- Hubbard shell moments (per corrected site; Tr N in electrons; μ in μ_B) ---
  shell 0 (V): Tr N=3.5032  μ_S=(+1.7769, +0.0220, -0.0002)  μ_L=(-0.0253, -0.0015, +0.0010)  μ=(+1.7517, +0.0205, +0.0009)
  shell 1 (V): Tr N=3.4998  μ_S=(+1.7573, +0.0219, -0.0017)  μ_L=(-0.0249, +0.0007, -0.0014)  μ=(+1.7324, +0.0226, -0.0031)
  shell 2 (V): Tr N=3.5176  μ_S=(+1.8766, +0.0229, -0.0008)  μ_L=(-0.0269, -0.0008, -0.0006)  μ=(+1.8497, +0.0222, -0.0014)
  shell 3 (V): Tr N=3.5233  μ_S=(+1.8284, +0.0231, -0.0009)  μ_L=(-0.0260, +0.0003, +0.0007)  μ=(+1.8024, +0.0234, -0.0002)

Our DFT code, high-frequency dielectric response in HSE06, polymorph S6
The run left the spins that it started with, so it sets no share of exact exchange, and the final method is HSE06+D4.

### Limits

An order is the lowest only among the collinear ones that were tried, and on the one state of the open shells that they started from. Any temperature is for classical spins with fitted couplings. For an open f shell that isn't half filled, those leave out the shell's large anisotropy, and the temperature is no prediction.

## Charges and bonding of Ba5VSe4N2 in polymorph S6

It is one ordered structure, in space group P1.

Bader's analysis divides space at the surfaces across which the electron density has no gradient, so that each nucleus has a basin. The basins were found in the density of all electrons, rebuilt from the projector-augmented waves, with the weights of Yu and Trinkle in critic2. The smooth valence density was then added up in them, since a grid can't resolve the cusps at the nuclei.

The cell has 48 atoms, and these vectors in Å, which fix the axes x, y and z and all fractional coordinates: a₁ = (6.4490, 0.0001, -0.0001); a₂ = (-0.0005, 6.7333, -0.0043); a₃ = (-0.0055, -0.0400, 33.1037). The density is that of r²SCAN+rVV10 in VASP at 600 eV, on a 3×3×1 mesh of k-points, and is tabulated on a grid of 96×100×480 points. A Hubbard U − J of 1.8 eV on the d shell of V is added, as calculated in VASP for this composition, chosen within the range tried to match HSE06's moment, and the structure is kept as it was relaxed, without a U and with the relaxation's own spins. The spins are in the lowest collinear order that was found for a cell of 48 atoms, with all parallel.

```
       N       E                     dE             d eps       ncg     rms          rms(c)
DAV:   1     0.584704611319E+04    0.58470E+04   -0.15424E+05  5016   0.172E+03
DAV:   2     0.617062756323E+03   -0.52300E+04   -0.50925E+04  8856   0.897E+02
DAV:   3    -0.822666550904E+03   -0.14397E+04   -0.13524E+04  9600   0.561E+02
DAV:   4    -0.111553860693E+04   -0.29287E+03   -0.28305E+03  9584   0.304E+02
DAV:   5    -0.115894996347E+04   -0.43411E+02   -0.42645E+02  9600   0.133E+02
DAV:   6    -0.116521265015E+04   -0.62627E+01   -0.61601E+01  9600   0.548E+01    0.543E+01
DAV:   7    -0.997836921684E+03    0.16738E+03   -0.13403E+02  8840   0.575E+01    0.263E+01
DAV:   8    -0.995990181154E+03    0.18467E+01   -0.10084E+02  9176   0.339E+01    0.243E+01
DAV:   9    -0.996625998127E+03   -0.63582E+00   -0.17102E+01  9192   0.261E+01    0.206E+01
DAV:  10    -0.994536905605E+03    0.20891E+01   -0.16146E+01  8416   0.261E+01    0.109E+01
DAV:  11    -0.994851904194E+03   -0.31500E+00   -0.12066E+01  8400   0.157E+01    0.587E+00
DAV:  12    -0.994638062090E+03    0.21384E+00   -0.28131E+00  8920   0.115E+01    0.411E+00
DAV:  13    -0.994673112248E+03   -0.35050E-01   -0.13114E+00  8672   0.509E+00    0.145E+00
DAV:  14    -0.994683623313E+03   -0.10511E-01   -0.34441E-01  8600   0.458E+00    0.124E+00
DAV:  15    -0.994675061707E+03    0.85616E-02   -0.92566E-02  9320   0.133E+00    0.814E-01
DAV:  16    -0.994673090837E+03    0.19709E-02   -0.39605E-02  8912   0.864E-01    0.504E-01
DAV:  17    -0.994672333811E+03    0.75703E-03   -0.23542E-02  9104   0.733E-01    0.260E-01
DAV:  18    -0.994673305915E+03   -0.97210E-03   -0.96668E-03  9368   0.534E-01    0.231E-01
DAV:  19    -0.994672749124E+03    0.55679E-03   -0.46481E-03  9144   0.359E-01    0.125E-01
DAV:  20    -0.994672744476E+03    0.46481E-05   -0.43735E-03  8984   0.240E-01    0.113E-01
DAV:  21    -0.994672712956E+03    0.31520E-04   -0.13617E-03  8592   0.163E-01    0.791E-02
DAV:  22    -0.994672730667E+03   -0.17712E-04   -0.33005E-04  6840   0.754E-02    0.695E-02
DAV:  23    -0.994672740446E+03   -0.97783E-05   -0.21236E-04  4744   0.817E-02    0.439E-02
DAV:  24    -0.994672777527E+03   -0.37081E-04   -0.32021E-04  6504   0.724E-02    0.307E-02
DAV:  25    -0.994672795278E+03   -0.17751E-04   -0.10511E-04  4672   0.646E-02    0.254E-02
DAV:  26    -0.994672821375E+03   -0.26097E-04   -0.11772E-04  5032   0.542E-02    0.219E-02
DAV:  27    -0.994672839943E+03   -0.18568E-04   -0.72743E-05  4248   0.566E-02    0.154E-02
DAV:  28    -0.994672844176E+03   -0.42328E-05   -0.49221E-05  4336   0.457E-02
   1 F= -.99467284E+03 E0= -.99467284E+03  d E =-.879946E-32  mag=     4.0000
```

This is critic2's table, with the atoms in order of atomic number. Volumes are in bohr³, each of 0.14818 Å³. The last column has the valence electrons in each basin, and the columns cp, ncp and mult, which label the sites, aren't used. Nor are Pop and Lap, the sums of the whole density and its Laplacian, which the cusps spoil.

```
* Integrated atomic properties
# Integrable properties 1 to 4
# Id   cp   ncp   Name  Z   mult     Volume            Pop             Lap          electrons
  1    1    1      N    7   --   1.21796820E+02  8.61391422E+00 -3.27527933E-02  6.60520597E+00
  2    2    2      N    7   --   1.32068346E+02  8.51078351E+00 -3.54814080E-01  6.53307120E+00
  3    3    3      N    7   --   1.21638828E+02  8.60309622E+00 -1.45222801E-01  6.60616155E+00
  4    4    4      N    7   --   1.33117273E+02  8.53481290E+00 -1.15695463E+00  6.53333325E+00
  5    5    5      N    7   --   1.15712392E+02  8.59524350E+00  1.76686803E-02  6.59742427E+00
  6    6    6      N    7   --   1.51075358E+02  8.55307286E+00  2.12376093E-01  6.55096006E+00
  7    7    7      N    7   --   1.15884449E+02  8.59710891E+00 -7.55014085E-02  6.59671079E+00
  8    8    8      N    7   --   1.50807882E+02  8.56701861E+00 -1.69488168E+00  6.54571765E+00
  9    9    9      V    23  --   6.85655503E+01  2.15792002E+01  5.05988611E-01  1.13396242E+01
  10   10   10     V    23  --   6.88353447E+01  2.22186397E+01  9.37644374E-01  1.13358483E+01
  11   11   11     V    23  --   6.92776212E+01  2.37333233E+01 -4.51569871E-02  1.13515181E+01
  12   12   12     V    23  --   6.84826579E+01  2.06007688E+01  5.23893655E-01  1.13429553E+01
  13   13   13     Se   34  --   3.02152336E+02  3.48961301E+01  5.82443933E-01  7.43966179E+00
  14   14   14     Se   34  --   2.71549456E+02  3.38310668E+01  4.11048352E-01  7.36823337E+00
  15   15   15     Se   34  --   2.73196194E+02  3.37845512E+01  2.64607658E-01  7.36817421E+00
  16   16   16     Se   34  --   3.01483152E+02  3.59199628E+01  1.68037118E+00  7.44250075E+00
  17   17   17     Se   34  --   2.92009272E+02  3.45461453E+01 -1.76502001E+00  7.43474868E+00
  18   18   18     Se   34  --   2.81599589E+02  3.42241523E+01 -1.02136481E+00  7.41363845E+00
  19   19   19     Se   34  --   2.81473413E+02  3.41484120E+01 -7.54225641E-01  7.41341068E+00
  20   20   20     Se   34  --   2.87698617E+02  3.41845502E+01 -1.56359572E+00  7.43116177E+00
  21   21   21     Se   34  --   2.98238257E+02  3.41303220E+01 -5.16464337E-01  7.43808572E+00
  22   22   22     Se   34  --   2.62864502E+02  3.39409077E+01 -8.09754246E-01  7.36204546E+00
  23   23   23     Se   34  --   2.83944579E+02  3.40881093E+01  7.87804857E-01  7.42321042E+00
  24   24   24     Se   34  --   2.99785809E+02  3.51642594E+01  4.28093592E+00  7.43853015E+00
  25   25   25     Se   34  --   2.87417829E+02  3.40267814E+01 -1.72524725E+00  7.42783715E+00
  26   26   26     Se   34  --   2.58718593E+02  3.39364485E+01 -4.43064891E-01  7.35629567E+00
  27   27   27     Se   34  --   2.96613448E+02  3.53712106E+01 -7.06954768E-01  7.43648104E+00
  28   28   28     Se   34  --   2.80960479E+02  3.43029067E+01  7.79470148E-01  7.42100890E+00
  29   29   29     Ba   56  --   1.98573909E+02  5.17707311E+01 -9.39478625E-02  8.55412528E+00
  30   30   30     Ba   56  --   1.94569095E+02  5.29085861E+01 -2.64842760E-01  8.55608932E+00
  31   31   31     Ba   56  --   1.94642915E+02  5.19537761E+01  2.78510848E-01  8.55586057E+00
  32   32   32     Ba   56  --   1.88744552E+02  5.33804437E+01 -5.63086450E-01  8.57453034E+00
  33   33   33     Ba   56  --   1.92921794E+02  5.25828752E+01 -7.02777478E-03  8.56412515E+00
  34   34   34     Ba   56  --   1.83392088E+02  5.26314172E+01 -4.22934937E-02  8.60591652E+00
  35   35   35     Ba   56  --   1.88018818E+02  5.31549960E+01  1.43381430E+00  8.57714531E+00
  36   36   36     Ba   56  --   1.82052066E+02  5.19024547E+01  4.73528786E-02  8.60619761E+00
  37   37   37     Ba   56  --   1.88378094E+02  5.33882781E+01  1.13175338E+00  8.57702717E+00
  38   38   38     Ba   56  --   1.91259747E+02  5.90531368E+01  8.59741864E-01  8.57075530E+00
  39   39   39     Ba   56  --   1.92986887E+02  5.31966840E+01  8.06608084E-01  8.56637837E+00
  40   40   40     Ba   56  --   1.88131383E+02  5.27184479E+01  9.56286461E-02  8.56721194E+00
  41   41   41     Ba   56  --   1.88126372E+02  5.24283410E+01  1.58007107E-01  8.59940427E+00
  42   42   42     Ba   56  --   1.95005442E+02  5.22221263E+01 -6.60805450E-02  8.55249260E+00
  43   43   43     Ba   56  --   1.98553416E+02  5.28782542E+01  8.44254475E-01  8.56212585E+00
  44   44   44     Ba   56  --   1.97490963E+02  5.30105791E+01 -5.32884175E-01  8.56039591E+00
  45   45   45     Ba   56  --   1.86891789E+02  5.32541315E+01  2.33246766E-02  8.59986704E+00
  46   46   46     Ba   56  --   1.85923532E+02  5.19610952E+01 -8.20428341E-02  8.57296511E+00
  47   47   47     Ba   56  --   1.95610276E+02  5.18025841E+01  2.46788375E-01  8.56946005E+00
  48   48   48     Ba   56  --   1.92303574E+02  6.88510736E+01 -2.44685616E+00  8.55437090E+00
------------------------------------------------------------------------------------------------
  Sum                            9.70054476E+03  1.78225291E+03 -6.78563872E-11  3.88000000E+02
```

critic2 took 17.7 s, reading the grids included, with 16 threads (Intel(R) Xeon(R) Processor).

The basins hold 388.000 of the cell's 388 valence electrons, and fill 1437.47 of its 1437.47 Å³. An atom's charge is the valence count that the calculation gives it, less the electrons N in its basin. Its radius is that of a sphere of the basin's volume.

The moments are sums of VASP's spin density in soft-edged spheres round the atoms, as large as can be without overlapping (radii N 0.78 Å, V 0.78 Å). They miss the spin between the spheres, so they can lie below VASP's projected moments.

| Site | Atoms | Fractional position | Valence | N | Charge (e) | Volume (Å³) | Radius (Å) | Moment in a sphere (μB) |
| --- | --- | --- | --- | --- | --- | --- | --- | --- |
| Ba1 | 1 | 0.955 0.034 0.505 | 10 | 8.554 | +1.446 | 29.43 | 1.92 | 0.00 |
| Ba2 | 1 | 0.954 0.893 0.792 | 10 | 8.556 | +1.444 | 28.83 | 1.90 | +0.01 |
| Ba3 | 1 | 0.455 0.043 0.620 | 10 | 8.556 | +1.444 | 28.84 | 1.90 | +0.01 |
| Ba4 | 1 | 0.458 0.540 0.507 | 10 | 8.575 | +1.425 | 27.97 | 1.88 | 0.00 |
| Ba5 | 1 | 0.456 0.402 0.009 | 10 | 8.564 | +1.436 | 28.59 | 1.90 | 0.00 |
| Ba6 | 1 | 0.913 0.315 0.717 | 10 | 8.606 | +1.394 | 27.18 | 1.87 | 0.00 |
| Ba7 | 1 | 0.458 0.395 0.813 | 10 | 8.577 | +1.423 | 27.86 | 1.88 | 0.00 |
| Ba8 | 1 | 0.412 0.624 0.695 | 10 | 8.606 | +1.394 | 26.98 | 1.86 | 0.00 |
| Ba9 | 1 | 0.960 0.537 0.598 | 10 | 8.577 | +1.423 | 27.91 | 1.88 | 0.00 |
| Ba10 | 1 | 0.957 0.398 0.906 | 10 | 8.571 | +1.429 | 28.34 | 1.89 | 0.00 |
| Ba11 | 1 | 0.956 0.896 0.000 | 10 | 8.566 | +1.434 | 28.60 | 1.90 | 0.00 |
| Ba12 | 1 | 0.952 0.073 0.302 | 10 | 8.567 | +1.433 | 27.88 | 1.88 | +0.01 |
| Ba13 | 1 | 0.974 0.870 0.192 | 10 | 8.599 | +1.401 | 27.88 | 1.88 | 0.00 |
| Ba14 | 1 | 0.458 0.904 0.111 | 10 | 8.553 | +1.447 | 28.90 | 1.90 | 0.00 |
| Ba15 | 1 | 0.455 0.047 0.411 | 10 | 8.562 | +1.438 | 29.42 | 1.92 | 0.00 |
| Ba16 | 1 | 0.455 0.899 0.905 | 10 | 8.560 | +1.440 | 29.27 | 1.91 | 0.00 |
| Ba17 | 1 | 0.474 0.559 0.317 | 10 | 8.600 | +1.400 | 27.69 | 1.88 | 0.00 |
| Ba18 | 1 | 0.452 0.357 0.209 | 10 | 8.573 | +1.427 | 27.55 | 1.87 | +0.01 |
| Ba19 | 1 | 0.955 0.386 0.103 | 10 | 8.569 | +1.431 | 28.99 | 1.91 | 0.00 |
| Ba20 | 1 | 0.959 0.532 0.398 | 10 | 8.554 | +1.446 | 28.50 | 1.89 | 0.00 |
| V1 | 1 | 0.448 0.061 0.728 | 13 | 11.340 | +1.660 | 10.16 | 1.34 | +0.73 |
| V2 | 1 | 0.948 0.878 0.682 | 13 | 11.336 | +1.664 | 10.20 | 1.35 | +0.72 |
| V3 | 1 | 0.457 0.848 0.242 | 13 | 11.351 | +1.649 | 10.27 | 1.35 | +0.75 |
| V4 | 1 | 0.957 0.583 0.268 | 13 | 11.343 | +1.657 | 10.15 | 1.34 | +0.72 |
| Se1 | 1 | 0.455 0.039 0.511 | 6 | 7.440 | -1.440 | 44.77 | 2.20 | 0.00 |
| Se2 | 1 | 0.452 0.895 0.799 | 6 | 7.368 | -1.368 | 40.24 | 2.13 | 0.00 |
| Se3 | 1 | 0.953 0.035 0.610 | 6 | 7.368 | -1.368 | 40.48 | 2.13 | 0.00 |
| Se4 | 1 | 0.955 0.899 0.898 | 6 | 7.442 | -1.442 | 44.68 | 2.20 | 0.00 |
| Se5 | 1 | 0.958 0.534 0.499 | 6 | 7.435 | -1.435 | 43.27 | 2.18 | 0.00 |
| Se6 | 1 | 0.960 0.411 0.809 | 6 | 7.414 | -1.414 | 41.73 | 2.15 | 0.00 |
| Se7 | 1 | 0.462 0.522 0.604 | 6 | 7.413 | -1.413 | 41.71 | 2.15 | 0.00 |
| Se8 | 1 | 0.457 0.398 0.911 | 6 | 7.431 | -1.431 | 42.63 | 2.17 | 0.00 |
| Se9 | 1 | 0.456 0.903 0.005 | 6 | 7.438 | -1.438 | 44.19 | 2.19 | 0.00 |
| Se10 | 1 | 0.452 0.089 0.303 | 6 | 7.362 | -1.362 | 38.95 | 2.10 | 0.00 |
| Se11 | 1 | 0.957 0.887 0.097 | 6 | 7.423 | -1.423 | 42.08 | 2.16 | 0.00 |
| Se12 | 1 | 0.955 0.029 0.402 | 6 | 7.439 | -1.439 | 44.42 | 2.20 | 0.00 |
| Se13 | 1 | 0.956 0.394 0.006 | 6 | 7.428 | -1.428 | 42.59 | 2.17 | 0.00 |
| Se14 | 1 | 0.952 0.337 0.208 | 6 | 7.356 | -1.356 | 38.34 | 2.09 | 0.00 |
| Se15 | 1 | 0.455 0.409 0.111 | 6 | 7.436 | -1.436 | 43.95 | 2.19 | 0.00 |
| Se16 | 1 | 0.458 0.548 0.411 | 6 | 7.421 | -1.421 | 41.63 | 2.15 | 0.00 |
| N1 | 1 | 0.187 0.985 0.706 | 5 | 6.605 | -1.605 | 18.05 | 1.63 | -0.15 |
| N2 | 1 | 0.484 0.310 0.736 | 5 | 6.533 | -1.533 | 19.57 | 1.67 | -0.10 |
| N3 | 1 | 0.687 0.957 0.703 | 5 | 6.606 | -1.606 | 18.03 | 1.63 | -0.15 |
| N4 | 1 | 0.985 0.629 0.675 | 5 | 6.533 | -1.533 | 19.73 | 1.68 | -0.10 |
| N5 | 1 | 0.212 0.709 0.256 | 5 | 6.597 | -1.597 | 17.15 | 1.60 | -0.15 |
| N6 | 1 | 0.437 0.953 0.194 | 5 | 6.551 | -1.551 | 22.39 | 1.75 | -0.10 |
| N7 | 1 | 0.713 0.722 0.254 | 5 | 6.597 | -1.597 | 17.17 | 1.60 | -0.16 |
| N8 | 1 | 0.937 0.478 0.315 | 5 | 6.546 | -1.546 | 22.35 | 1.75 | -0.10 |

For an error bar the charges were found again in r²SCAN+U with lighter settings: 500 eV, a 2×2×1 mesh, a grid of 80×80×400 points and no rVV10.

```
* Integrated atomic properties
# Integrable properties 1 to 4
# Id   cp   ncp   Name  Z   mult     Volume            Pop             Lap          electrons
  1    1    1      N    7   --   1.22042934E+02  8.59768552E+00  2.22504736E+00  6.60378008E+00
  2    2    2      N    7   --   1.31835504E+02  8.49463513E+00 -5.11219487E-01  6.53036233E+00
  3    3    3      N    7   --   1.21887168E+02  8.56062033E+00 -5.04670245E-02  6.60483418E+00
  4    4    4      N    7   --   1.32871772E+02  8.54310866E+00 -4.80858489E+00  6.53054749E+00
  5    5    5      N    7   --   1.15709578E+02  8.62154819E+00 -3.66342591E-02  6.59407502E+00
  6    6    6      N    7   --   1.50919656E+02  8.57827235E+00  8.71454941E-01  6.54771857E+00
  7    7    7      N    7   --   1.15880244E+02  8.56871415E+00 -2.69841415E-02  6.59336308E+00
  8    8    8      N    7   --   1.50657768E+02  8.68143948E+00 -7.74347564E-01  6.54242296E+00
  9    9    9      V    23  --   6.86058683E+01  2.12067705E+01 -1.24524645E-01  1.13482802E+01
  10   10   10     V    23  --   6.88971653E+01  2.11578740E+01  8.20631234E-02  1.13446366E+01
  11   11   11     V    23  --   6.94833938E+01  2.03126159E+01  4.42657324E-02  1.13632134E+01
  12   12   12     V    23  --   6.87077732E+01  2.01618185E+01  1.82419415E-01  1.13549851E+01
  13   13   13     Se   34  --   3.02780655E+02  3.38891306E+01 -2.04527942E+00  7.45647169E+00
  14   14   14     Se   34  --   2.71850411E+02  3.39584942E+01 -7.60515532E-01  7.37816214E+00
  15   15   15     Se   34  --   2.73472628E+02  3.77871747E+01 -1.60667801E+00  7.37758972E+00
  16   16   16     Se   34  --   3.02082586E+02  3.47859185E+01 -1.20092967E+00  7.45866274E+00
  17   17   17     Se   34  --   2.92591600E+02  3.39312623E+01 -1.07567267E+00  7.45055749E+00
  18   18   18     Se   34  --   2.81995113E+02  3.58985975E+01 -9.60473940E-01  7.42559397E+00
  19   19   19     Se   34  --   2.81887664E+02  3.40618303E+01 -1.64547652E+00  7.42542296E+00
  20   20   20     Se   34  --   2.88253901E+02  3.38166163E+01 -2.21131752E+00  7.44617331E+00
  21   21   21     Se   34  --   2.98854295E+02  3.40629923E+01 -2.03516099E+00  7.45468357E+00
  22   22   22     Se   34  --   2.63136292E+02  3.46902730E+01 -2.45241272E+00  7.37304786E+00
  23   23   23     Se   34  --   2.84322779E+02  3.41098579E+01 -1.54553774E+00  7.43520925E+00
  24   24   24     Se   34  --   3.00377083E+02  3.40212634E+01 -1.30909765E+00  7.45300249E+00
  25   25   25     Se   34  --   2.87953700E+02  3.37831110E+01  5.20474050E-02  7.44282148E+00
  26   26   26     Se   34  --   2.58970677E+02  4.42355671E+01 -1.32626615E+00  7.36655538E+00
  27   27   27     Se   34  --   2.97202201E+02  3.38497347E+01 -1.06274020E+00  7.45086388E+00
  28   28   28     Se   34  --   2.81365278E+02  3.38152872E+01 -4.74597495E-01  7.43384341E+00
  29   29   29     Ba   56  --   1.97942665E+02  5.19406360E+01  2.55434893E-03  8.53770349E+00
  30   30   30     Ba   56  --   1.94277874E+02  5.08098835E+01  6.01796725E-01  8.54463428E+00
  31   31   31     Ba   56  --   1.94386089E+02  5.14558330E+01  1.37676093E+00  8.54536849E+00
  32   32   32     Ba   56  --   1.88207939E+02  5.42738933E+01  2.44037252E+00  8.56023257E+00
  33   33   33     Ba   56  --   1.92345624E+02  5.16307728E+01  1.97533884E+00  8.54878522E+00
  34   34   34     Ba   56  --   1.83297828E+02  5.52994371E+01  1.91279407E-01  8.60224106E+00
  35   35   35     Ba   56  --   1.87595141E+02  5.16406307E+01  1.74633733E+00  8.56403556E+00
  36   36   36     Ba   56  --   1.81946760E+02  1.01711150E+02  2.98771369E+00  8.60243495E+00
  37   37   37     Ba   56  --   1.87951905E+02  5.38591088E+01  2.94120596E+00  8.56379267E+00
  38   38   38     Ba   56  --   1.90723762E+02  5.06755089E+01  8.85687521E-01  8.55619036E+00
  39   39   39     Ba   56  --   1.92453669E+02  5.16441258E+01  2.89219395E-01  8.55160142E+00
  40   40   40     Ba   56  --   1.87871911E+02  6.01303325E+01  5.43441240E+00  8.55722825E+00
  41   41   41     Ba   56  --   1.87988540E+02  5.47122305E+01 -1.76003509E+00  8.59236187E+00
  42   42   42     Ba   56  --   1.94594731E+02  5.00665933E+01  1.05021672E-01  8.54042994E+00
  43   43   43     Ba   56  --   1.98023769E+02  5.11557681E+01  9.72374649E-01  8.54729724E+00
  44   44   44     Ba   56  --   1.96925027E+02  5.41295098E+01  2.31344957E+00  8.54516842E+00
  45   45   45     Ba   56  --   1.86746916E+02  5.40976134E+01 -1.63724000E+00  8.59278984E+00
  46   46   46     Ba   56  --   1.85679269E+02  5.11822770E+01  2.81327966E+00  8.56360703E+00
  47   47   47     Ba   56  --   1.95095942E+02  5.24244229E+01  6.83199968E-01  8.55484336E+00
  48   48   48     Ba   56  --   1.91893712E+02  5.15464568E+01  2.24890759E-01  8.54237723E+00
------------------------------------------------------------------------------------------------
  Sum                            9.70054476E+03  1.81656840E+03 -3.50882101E-11  3.88000004E+02
```

critic2 took 8.8 s, reading the grids included, with 16 threads (AMD EPYC).

Then they were found with those settings in the hybrid HSE06, with no U.

```
       N       E                     dE             d eps       ncg     rms          rms(c)
DAV:   1    -0.361970581580E+03   -0.36197E+03   -0.16313E+01  5856   0.145E+01    0.546E+00
DAV:   2    -0.362073279297E+03   -0.10270E+00   -0.59616E-01  7600   0.417E+00    0.444E+00
DAV:   3    -0.362061675757E+03    0.11604E-01   -0.81083E-02  6976   0.109E+00    0.334E+00
DAV:   4    -0.362060494616E+03    0.11811E-02   -0.31610E-02  6224   0.563E-01    0.250E+00
DAV:   5    -0.362061027912E+03   -0.53330E-03   -0.87286E-03  5200   0.355E-01    0.187E+00
DAV:   6    -0.362061334729E+03   -0.30682E-03   -0.24020E-03  3312   0.291E-01    0.141E+00
DAV:   7    -0.362061684530E+03   -0.34980E-03   -0.26333E-03  3584   0.315E-01    0.106E+00
DAV:   8    -0.362062057245E+03   -0.37272E-03   -0.15880E-03  3248   0.297E-01    0.795E-01
DAV:   9    -0.362062407712E+03   -0.35047E-03   -0.16692E-03  3280   0.284E-01    0.598E-01
DAV:  10    -0.362062709281E+03   -0.30157E-03   -0.13255E-03  3200   0.267E-01    0.451E-01
DAV:  11    -0.362062925525E+03   -0.21624E-03   -0.79366E-04  3008   0.239E-01    0.341E-01
DAV:  12    -0.362063097830E+03   -0.17230E-03   -0.72778E-04  2992   0.227E-01    0.259E-01
DAV:  13    -0.362063229473E+03   -0.13164E-03   -0.55646E-04  2848   0.207E-01    0.197E-01
DAV:  14    -0.362063331635E+03   -0.10216E-03   -0.45071E-04  2864   0.195E-01
   1 F= -.36206333E+03 E0= -.36206333E+03  d E =-.226285E-64  mag=     4.0000
```

```
* Integrated atomic properties
# Integrable properties 1 to 4
# Id   cp   ncp   Name  Z   mult     Volume            Pop             Lap          electrons
  1    1    1      N    7   --   1.21956214E+02  8.59408503E+00  2.12387729E+00  6.59951189E+00
  2    2    2      N    7   --   1.31897759E+02  8.50051956E+00 -2.42321870E-01  6.53536378E+00
  3    3    3      N    7   --   1.21814471E+02  8.55732299E+00 -7.62231033E-02  6.60082758E+00
  4    4    4      N    7   --   1.32915632E+02  8.54858107E+00 -5.09215291E+00  6.53514368E+00
  5    5    5      N    7   --   1.15644740E+02  8.61856816E+00 -3.11776434E-02  6.59033286E+00
  6    6    6      N    7   --   1.50956822E+02  8.58238544E+00  8.55674235E-01  6.55120681E+00
  7    7    7      N    7   --   1.15788008E+02  8.56494790E+00 -2.47962459E-02  6.58885879E+00
  8    8    8      N    7   --   1.50653555E+02  8.68486927E+00 -8.06103718E-01  6.54524253E+00
  9    9    9      V    23  --   7.00227844E+01  2.12332207E+01 -3.96630567E-01  1.13763643E+01
  10   10   10     V    23  --   7.03249051E+01  2.11841099E+01  2.84858066E-02  1.13725113E+01
  11   11   11     V    23  --   7.08820678E+01  2.03413068E+01 -7.00817899E-03  1.13928806E+01
  12   12   12     V    23  --   7.01073254E+01  2.01902996E+01  3.05370123E-01  1.13844255E+01
  13   13   13     Se   34  --   3.03417425E+02  3.38908464E+01 -2.05910941E+00  7.45734572E+00
  14   14   14     Se   34  --   2.72231853E+02  3.39536629E+01 -6.12761844E-01  7.37340952E+00
  15   15   15     Se   34  --   2.73840989E+02  3.77826097E+01 -1.62835171E+00  7.37272627E+00
  16   16   16     Se   34  --   3.02731264E+02  3.47873372E+01 -1.19430904E+00  7.45960516E+00
  17   17   17     Se   34  --   2.93165878E+02  3.39323248E+01 -1.07366201E+00  7.45067371E+00
  18   18   18     Se   34  --   2.82712545E+02  3.58993341E+01 -9.67236233E-01  7.42682303E+00
  19   19   19     Se   34  --   2.82572292E+02  3.40625330E+01 -1.65134338E+00  7.42620485E+00
  20   20   20     Se   34  --   2.88774924E+02  3.38169925E+01 -2.22980608E+00  7.44584624E+00
  21   21   21     Se   34  --   2.99484898E+02  3.40646318E+01 -2.05950329E+00  7.45517233E+00
  22   22   22     Se   34  --   2.63557546E+02  3.46853871E+01 -2.43031837E+00  7.36772608E+00
  23   23   23     Se   34  --   2.84945878E+02  3.41101675E+01 -1.55643484E+00  7.43547619E+00
  24   24   24     Se   34  --   3.01114233E+02  3.40225882E+01 -1.30179420E+00  7.45391122E+00
  25   25   25     Se   34  --   2.88473447E+02  3.37840896E+01  4.63262796E-02  7.44272307E+00
  26   26   26     Se   34  --   2.59360588E+02  4.42303521E+01 -1.26459594E+00  7.36107208E+00
  27   27   27     Se   34  --   2.97907965E+02  3.38502346E+01 -1.06494559E+00  7.45164564E+00
  28   28   28     Se   34  --   2.81929773E+02  3.38154484E+01 -4.63769290E-01  7.43343090E+00
  29   29   29     Ba   56  --   1.97300901E+02  5.19387040E+01  1.55922768E-02  8.53582313E+00
  30   30   30     Ba   56  --   1.93529851E+02  5.08043623E+01  6.40260361E-01  8.53973777E+00
  31   31   31     Ba   56  --   1.93631328E+02  5.14504351E+01  1.39940707E+00  8.54038018E+00
  32   32   32     Ba   56  --   1.87656835E+02  5.42735029E+01  2.44578617E+00  8.55997689E+00
  33   33   33     Ba   56  --   1.91759995E+02  5.16302982E+01  1.98499747E+00  8.54818982E+00
  34   34   34     Ba   56  --   1.82306722E+02  5.52844171E+01  2.66422512E-01  8.58793277E+00
  35   35   35     Ba   56  --   1.86905882E+02  5.16360349E+01  1.76852178E+00  8.56023850E+00
  36   36   36     Ba   56  --   1.80970275E+02  1.01696265E+02  3.19386462E+00  8.58837004E+00
  37   37   37     Ba   56  --   1.87259273E+02  5.38546217E+01  2.93724415E+00  8.55993078E+00
  38   38   38     Ba   56  --   1.90157733E+02  5.06749514E+01  8.90444928E-01  8.55585975E+00
  39   39   39     Ba   56  --   1.91859341E+02  5.16436083E+01  2.88885299E-01  8.55096610E+00
  40   40   40     Ba   56  --   1.87019749E+02  6.01220433E+01  5.25756769E+00  8.54914845E+00
  41   41   41     Ba   56  --   1.87075871E+02  5.47014872E+01 -1.77184283E+00  8.58214893E+00
  42   42   42     Ba   56  --   1.93870450E+02  5.00614471E+01  1.06195892E-01  8.53577267E+00
  43   43   43     Ba   56  --   1.97379965E+02  5.11539460E+01  9.75714041E-01  8.54571656E+00
  44   44   44     Ba   56  --   1.96304555E+02  5.41275802E+01  2.32883119E+00  8.54351487E+00
  45   45   45     Ba   56  --   1.85855205E+02  5.40873231E+01 -1.62277256E+00  8.58285468E+00
  46   46   46     Ba   56  --   1.84830840E+02  5.11738931E+01  2.84201012E+00  8.55557889E+00
  47   47   47     Ba   56  --   1.94492188E+02  5.24223579E+01  6.90676679E-01  8.55344140E+00
  48   48   48     Ba   56  --   1.91192017E+02  5.15418312E+01  2.36814868E-01  8.53795964E+00
------------------------------------------------------------------------------------------------
  Sum                            9.70054476E+03  1.81656787E+03 -3.34048067E-11  3.88000004E+02
```

The error bar is the root of the sum of the squares of the two changes in each element's mean. It covers the settings and the choice between these two functionals, and not the choice of how to divide space.

| Element | First run (e) | Lighter settings (e) | HSE06 (e) | ± |
| --- | --- | --- | --- | --- |
| Ba | +1.428 | +1.439 | +1.444 | 0.013 |
| V | +1.658 | +1.647 | +1.618 | 0.031 |
| Se | -1.413 | -1.427 | -1.426 | 0.013 |
| N | -1.571 | -1.568 | -1.568 | 0.003 |

Hirshfeld's rule divides space otherwise. It shares the density at each point among the atoms in proportion to their free, neutral densities, and usually gives smaller charges. Here it was applied to the smooth valence density of the first run.

```
* Integrated atomic properties
# Integrable properties 1 to 4
# Id   cp   ncp   Name  Z   mult     Volume            Pop             Lap          electrons
  1    1    1      N    7   --   6.37817603E+01  7.39249125E+00 -1.85916599E+00  5.38852058E+00
  2    2    2      N    7   --   6.77029175E+01  7.42766263E+00 -1.71244463E+00  5.45227339E+00
  3    3    3      N    7   --   6.37483237E+01  7.38133822E+00 -1.85946174E+00  5.38913744E+00
  4    4    4      N    7   --   6.79887439E+01  7.45049142E+00 -1.71158117E+00  5.45140055E+00
  5    5    5      N    7   --   6.27488482E+01  7.38932238E+00 -1.85297368E+00  5.39609643E+00
  6    6    6      N    7   --   7.37819605E+01  7.43916499E+00 -1.71212451E+00  5.44024741E+00
  7    7    7      N    7   --   6.28064454E+01  7.39145368E+00 -1.85206231E+00  5.39565304E+00
  8    8    8      N    7   --   7.36162525E+01  7.45662559E+00 -1.72430863E+00  5.43852360E+00
  9    9    9      V    23  --   1.32987959E+02  2.29838919E+01  1.27467423E+00  1.27204849E+01
  10   10   10     V    23  --   1.33628788E+02  2.36239698E+01  1.26597767E+00  1.27175990E+01
  11   11   11     V    23  --   1.34010826E+02  2.51429738E+01  1.27438404E+00  1.27373074E+01
  12   12   12     V    23  --   1.33431207E+02  2.20173888E+01  1.33322803E+00  1.27352274E+01
  13   13   13     Se   34  --   1.83315122E+02  3.37557894E+01 -1.80198187E+00  6.33209376E+00
  14   14   14     Se   34  --   1.68990398E+02  3.26534654E+01 -1.78972514E+00  6.23105037E+00
  15   15   15     Se   34  --   1.69574423E+02  3.26091263E+01 -1.78339522E+00  6.23292652E+00
  16   16   16     Se   34  --   1.83023793E+02  3.47768428E+01 -1.80587581E+00  6.33211402E+00
  17   17   17     Se   34  --   1.79215830E+02  3.34089506E+01 -1.81017931E+00  6.33213438E+00
  18   18   18     Se   34  --   1.73985143E+02  3.30842132E+01 -1.83649511E+00  6.31065653E+00
  19   19   19     Se   34  --   1.73404868E+02  3.30075792E+01 -1.84066792E+00  6.30993629E+00
  20   20   20     Se   34  --   1.76941289E+02  3.30455991E+01 -1.82362869E+00  6.32797856E+00
  21   21   21     Se   34  --   1.81790914E+02  3.29910472E+01 -1.80422697E+00  6.33207223E+00
  22   22   22     Se   34  --   1.64964400E+02  3.27609920E+01 -1.79796786E+00  6.22413163E+00
  23   23   23     Se   34  --   1.75876655E+02  3.29513174E+01 -1.82842895E+00  6.32276685E+00
  24   24   24     Se   34  --   1.80535735E+02  3.40120765E+01 -1.82737793E+00  6.32032971E+00
  25   25   25     Se   34  --   1.77200053E+02  3.28904776E+01 -1.82288740E+00  6.32712808E+00
  26   26   26     Se   34  --   1.63357344E+02  3.27577037E+01 -1.80268853E+00  6.22054082E+00
  27   27   27     Se   34  --   1.78815339E+02  3.42180647E+01 -1.83717920E+00  6.31814776E+00
  28   28   28     Se   34  --   1.74319844E+02  3.31690799E+01 -1.82826507E+00  6.32434807E+00
  29   29   29     Ba   56  --   3.14577119E+02  5.28969483E+01  1.79991183E+00  9.64737296E+00
  30   30   30     Ba   56  --   2.90403564E+02  5.39838747E+01  1.86880678E+00  9.60554201E+00
  31   31   31     Ba   56  --   2.90748151E+02  5.30263263E+01  1.87418133E+00  9.60340607E+00
  32   32   32     Ba   56  --   3.03347943E+02  5.45412358E+01  1.87156119E+00  9.69842574E+00
  33   33   33     Ba   56  --   3.07180823E+02  5.37297381E+01  1.83658298E+00  9.67586567E+00
  34   34   34     Ba   56  --   2.56831902E+02  5.36554157E+01  2.09021516E+00  9.62374257E+00
  35   35   35     Ba   56  --   2.88542744E+02  5.42730134E+01  1.94065847E+00  9.66714832E+00
  36   36   36     Ba   56  --   2.55518562E+02  5.29303042E+01  2.10171015E+00  9.62751888E+00
  37   37   37     Ba   56  --   2.89243727E+02  5.45049956E+01  1.93345719E+00  9.66575299E+00
  38   38   38     Ba   56  --   3.04461440E+02  6.02004954E+01  1.83375839E+00  9.68242691E+00
  39   39   39     Ba   56  --   3.06749320E+02  5.43436328E+01  1.83348258E+00  9.67820865E+00
  40   40   40     Ba   56  --   2.75752277E+02  5.37993703E+01  2.00015803E+00  9.62781912E+00
  41   41   41     Ba   56  --   2.68633330E+02  5.34743259E+01  2.01337810E+00  9.63062875E+00
  42   42   42     Ba   56  --   3.04592550E+02  5.33422493E+01  1.89258035E+00  9.64562241E+00
  43   43   43     Ba   56  --   3.09610893E+02  5.39835730E+01  1.76772717E+00  9.63481679E+00
  44   44   44     Ba   56  --   3.11588663E+02  5.41366306E+01  1.79638436E+00  9.65312366E+00
  45   45   45     Ba   56  --   2.68516462E+02  5.43043426E+01  2.02505623E+00  9.63486665E+00
  46   46   46     Ba   56  --   2.72067915E+02  5.30437750E+01  2.01442096E+00  9.63507104E+00
  47   47   47     Ba   56  --   3.04840080E+02  5.29113656E+01  1.78485057E+00  9.64450981E+00
  48   48   48     Ba   56  --   3.01792110E+02  6.99821985E+01  1.89794786E+00  9.65730372E+00
------------------------------------------------------------------------------------------------
  Sum                            9.70054476E+03  1.78225291E+03 -5.88942228E-11  3.88000000E+02
```

critic2 took 30.0 s, reading the grids included, with 16 threads (Intel(R) Xeon(R) Processor).

| Element | Valence | Mean N | Hirshfeld charge (e) | Bader charge (e) |
| --- | --- | --- | --- | --- |
| Ba | 10 | 9.647 | +0.353 | +1.428 |
| V | 13 | 12.728 | +0.272 | +1.658 |
| Se | 6 | 6.300 | -0.300 | -1.413 |
| N | 5 | 5.419 | -0.419 | -1.571 |

The nominal charges are oxidation states that were assumed with the composition, and not calculated, so they need not be this structure's. Against them the mean Bader charges are Ba +1.43 for +2 (71%), V +1.66 for +4 (41%), Se -1.41 for -2 (71%) and N -1.57 for -3 (52%).

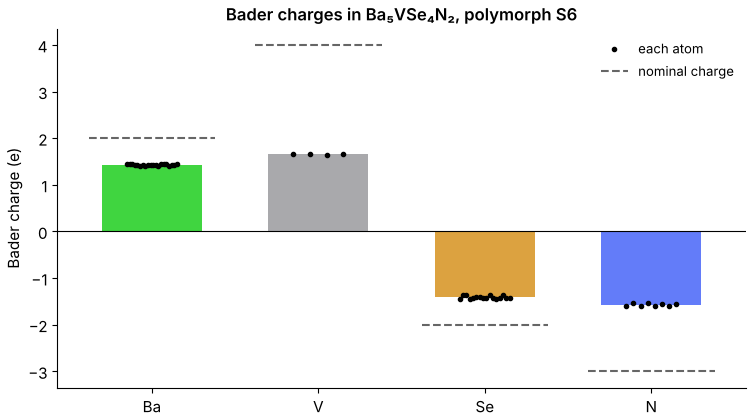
The Bader charge of each atom (dots) and each element's mean (bars), with the assumed nominal charges (dashed).

Neighbours are pairs with no third atom in the sphere that they span, and within 1.2 times either atom's nearest distance, with each distance scaled by the two covalent radii. A contact with under a fifth of the density of the densest one between the same elements is left out, as is one whose line dips twice. Along each pair's straight line the density of all electrons was interpolated, and its least value found. That lies close to the bond critical point of an unbent bond. It is low where closed shells touch, and higher where electrons are shared. Its place divides the distance into two radii.

| Pair | Distance (Å) | In the cell | Least density (e/Å³) | First radius (Å) | Second radius (Å) |
| --- | --- | --- | --- | --- | --- |
| V1–N2 | 1.708 | 1 | 1.452 | 0.89 | 0.82 |
| V2–N4 | 1.710 | 1 | 1.449 | 0.89 | 0.82 |
| V4–N8 | 1.722 | 1 | 1.418 | 0.90 | 0.83 |
| V3–N6 | 1.725 | 1 | 1.407 | 0.90 | 0.83 |
| V2–N1 | 1.883 | 1 | 0.904 | 0.94 | 0.94 |
| V1–N3 | 1.884 | 1 | 0.902 | 0.94 | 0.94 |
| V4–N7 | 1.887 | 1 | 0.892 | 0.94 | 0.94 |
| V3–N5 | 1.892 | 1 | 0.881 | 0.95 | 0.95 |
| V4–N5 | 1.898 | 1 | 0.868 | 0.95 | 0.95 |
| V3–N7 | 1.902 | 1 | 0.857 | 0.95 | 0.95 |
| V1–N1 | 1.906 | 1 | 0.848 | 0.95 | 0.95 |
| V2–N3 | 1.906 | 1 | 0.849 | 0.95 | 0.95 |
| V4–Se14 | 2.585 | 1 | 0.333 | 1.14 | 1.45 |
| V3–Se10 | 2.604 | 1 | 0.320 | 1.15 | 1.46 |
| V1–Se2 | 2.608 | 1 | 0.324 | 1.15 | 1.46 |
| V2–Se3 | 2.610 | 1 | 0.323 | 1.15 | 1.46 |
| Ba8–N2 | 2.559 | 1 | 0.322 | 1.38 | 1.18 |
| Ba6–N4 | 2.566 | 1 | 0.318 | 1.39 | 1.18 |
| Ba7–N2 | 2.604 | 1 | 0.291 | 1.41 | 1.20 |
| Ba9–N4 | 2.621 | 1 | 0.281 | 1.42 | 1.21 |
| Ba12–N8 | 2.758 | 1 | 0.216 | 1.49 | 1.27 |
| Ba14–N6 | 2.766 | 1 | 0.218 | 1.47 | 1.30 |
| Ba18–N6 | 2.768 | 1 | 0.213 | 1.49 | 1.27 |
| Ba20–N8 | 2.770 | 1 | 0.215 | 1.47 | 1.30 |
| Ba13–N5 | 2.810 | 1 | 0.214 | 1.49 | 1.32 |
| Ba17–N7 | 2.818 | 1 | 0.211 | 1.49 | 1.32 |
| Ba13–N7 | 2.827 | 1 | 0.206 | 1.50 | 1.33 |
| Ba17–N5 | 2.831 | 1 | 0.205 | 1.50 | 1.33 |
| Ba8–N4 | 2.838 | 1 | 0.192 | 1.50 | 1.33 |
| Ba6–N2 | 2.840 | 1 | 0.191 | 1.51 | 1.33 |
| Ba6–N3 | 2.854 | 1 | 0.196 | 1.51 | 1.34 |
| Ba6–N1 | 2.858 | 1 | 0.194 | 1.51 | 1.34 |
| Ba8–N1 | 2.859 | 1 | 0.195 | 1.52 | 1.34 |
| Ba8–N3 | 2.870 | 1 | 0.190 | 1.52 | 1.35 |
| Ba8–Se7 | 3.124 | 1 | 0.191 | 1.53 | 1.59 |
| Ba17–Se16 | 3.127 | 1 | 0.192 | 1.53 | 1.59 |
| Ba6–Se6 | 3.140 | 1 | 0.186 | 1.54 | 1.60 |
| Ba13–Se11 | 3.168 | 1 | 0.179 | 1.55 | 1.62 |
| Ba4–Se16 | 3.179 | 1 | 0.173 | 1.56 | 1.62 |
| Ba13–Se14 | 3.184 | 1 | 0.167 | 1.56 | 1.62 |
| Ba4–Se7 | 3.190 | 1 | 0.171 | 1.56 | 1.63 |
| Ba17–Se10 | 3.196 | 1 | 0.165 | 1.57 | 1.63 |
| Ba10–Se6 | 3.208 | 1 | 0.165 | 1.57 | 1.64 |
| Ba11–Se11 | 3.210 | 1 | 0.163 | 1.57 | 1.64 |
| Ba7–Se6 | 3.215 | 1 | 0.162 | 1.58 | 1.64 |
| Ba9–Se7 | 3.216 | 1 | 0.162 | 1.58 | 1.64 |
| Ba2–Se2 | 3.221 | 1 | 0.162 | 1.58 | 1.64 |
| Ba12–Se10 | 3.226 | 1 | 0.160 | 1.58 | 1.65 |
| Ba5–Se13 | 3.227 | 1 | 0.160 | 1.58 | 1.65 |
| Ba12–Se10 | 3.227 | 1 | 0.160 | 1.58 | 1.65 |
| Ba1–Se1 | 3.228 | 1 | 0.162 | 1.58 | 1.65 |
| Ba5–Se13 | 3.228 | 1 | 0.160 | 1.58 | 1.65 |
| Ba18–Se14 | 3.228 | 2 | 0.159 | 1.58 | 1.65 |
| Ba3–Se3 | 3.229 | 1 | 0.159 | 1.58 | 1.65 |
| Ba10–Se8 | 3.229 | 2 | 0.160 | 1.58 | 1.65 |
| Ba11–Se9 | 3.229 | 2 | 0.161 | 1.58 | 1.65 |
| Ba1–Se1 | 3.231 | 1 | 0.161 | 1.58 | 1.65 |
| Ba16–Se4 | 3.231 | 1 | 0.161 | 1.58 | 1.65 |
| Ba19–Se13 | 3.232 | 1 | 0.160 | 1.58 | 1.65 |
| Ba4–Se5 | 3.235 | 1 | 0.159 | 1.59 | 1.65 |
| Ba16–Se4 | 3.235 | 1 | 0.160 | 1.59 | 1.65 |
| Ba4–Se5 | 3.236 | 1 | 0.158 | 1.59 | 1.65 |
| Ba15–Se12 | 3.236 | 1 | 0.159 | 1.59 | 1.65 |
| Ba19–Se15 | 3.236 | 1 | 0.159 | 1.59 | 1.65 |
| Ba5–Se8 | 3.238 | 1 | 0.156 | 1.59 | 1.65 |
| Ba15–Se12 | 3.240 | 1 | 0.158 | 1.59 | 1.65 |
| Ba19–Se15 | 3.240 | 1 | 0.158 | 1.59 | 1.65 |
| Ba7–Se6 | 3.242 | 1 | 0.156 | 1.59 | 1.65 |
| Ba9–Se7 | 3.245 | 1 | 0.155 | 1.59 | 1.65 |
| Ba2–Se2 | 3.248 | 1 | 0.155 | 1.59 | 1.66 |
| Ba20–Se16 | 3.250 | 1 | 0.154 | 1.59 | 1.66 |
| Ba3–Se3 | 3.256 | 1 | 0.152 | 1.60 | 1.66 |
| Ba14–Se11 | 3.256 | 1 | 0.153 | 1.60 | 1.66 |
| Ba7–Se8 | 3.261 | 1 | 0.152 | 1.60 | 1.66 |
| Ba20–Se16 | 3.264 | 1 | 0.151 | 1.60 | 1.66 |
| Ba14–Se11 | 3.269 | 1 | 0.150 | 1.60 | 1.67 |
| Ba3–Se7 | 3.276 | 1 | 0.146 | 1.61 | 1.67 |
| Ba9–Se5 | 3.276 | 1 | 0.149 | 1.61 | 1.67 |
| Ba18–Se15 | 3.276 | 1 | 0.145 | 1.61 | 1.67 |
| Ba10–Se13 | 3.291 | 1 | 0.143 | 1.61 | 1.68 |
| Ba2–Se6 | 3.297 | 1 | 0.141 | 1.62 | 1.68 |
| Ba15–Se1 | 3.319 | 1 | 0.139 | 1.63 | 1.69 |
| Ba16–Se9 | 3.319 | 1 | 0.138 | 1.63 | 1.69 |
| Ba12–Se12 | 3.325 | 1 | 0.133 | 1.63 | 1.70 |
| Ba14–Se15 | 3.338 | 1 | 0.130 | 1.64 | 1.70 |
| Ba20–Se12 | 3.352 | 1 | 0.127 | 1.64 | 1.71 |
| Ba5–Se15 | 3.360 | 1 | 0.128 | 1.65 | 1.71 |
| Ba15–Se16 | 3.360 | 1 | 0.126 | 1.65 | 1.71 |
| Ba20–Se5 | 3.360 | 1 | 0.126 | 1.65 | 1.71 |
| Ba11–Se13 | 3.362 | 1 | 0.126 | 1.65 | 1.71 |
| Ba4–Se1 | 3.365 | 1 | 0.126 | 1.65 | 1.72 |
| Ba5–Se9 | 3.365 | 1 | 0.126 | 1.65 | 1.72 |
| Ba19–Se11 | 3.367 | 1 | 0.126 | 1.65 | 1.72 |
| Ba10–Se4 | 3.369 | 1 | 0.125 | 1.65 | 1.72 |
| Ba16–Se8 | 3.369 | 1 | 0.125 | 1.65 | 1.72 |
| Ba1–Se5 | 3.370 | 1 | 0.125 | 1.65 | 1.72 |
| Ba4–Se1 | 3.373 | 1 | 0.124 | 1.65 | 1.72 |
| Ba5–Se9 | 3.374 | 1 | 0.124 | 1.65 | 1.72 |
| Ba15–Se16 | 3.374 | 1 | 0.124 | 1.65 | 1.72 |
| Ba1–Se5 | 3.375 | 1 | 0.124 | 1.65 | 1.72 |
| Ba9–Se3 | 3.376 | 1 | 0.120 | 1.65 | 1.72 |
| Ba16–Se8 | 3.379 | 1 | 0.123 | 1.66 | 1.72 |
| Ba19–Se11 | 3.379 | 1 | 0.122 | 1.66 | 1.72 |
| Ba11–Se13 | 3.381 | 1 | 0.122 | 1.66 | 1.72 |
| Ba11–Se4 | 3.386 | 1 | 0.124 | 1.66 | 1.73 |
| Ba10–Se4 | 3.388 | 1 | 0.121 | 1.66 | 1.73 |
| Ba20–Se12 | 3.389 | 1 | 0.121 | 1.66 | 1.73 |
| Ba7–Se2 | 3.394 | 1 | 0.118 | 1.66 | 1.73 |
| Ba14–Se15 | 3.396 | 1 | 0.119 | 1.66 | 1.73 |
| Ba7–Se2 | 3.398 | 1 | 0.115 | 1.67 | 1.73 |
| Ba9–Se3 | 3.400 | 1 | 0.117 | 1.67 | 1.73 |
| Ba1–Se12 | 3.407 | 1 | 0.118 | 1.67 | 1.74 |
| Ba1–Se3 | 3.456 | 1 | 0.100 | 1.69 | 1.76 |
| Ba19–Se14 | 3.478 | 1 | 0.102 | 1.70 | 1.77 |
| Ba16–Se2 | 3.485 | 1 | 0.096 | 1.71 | 1.78 |
| Ba2–Se4 | 3.503 | 1 | 0.098 | 1.68 | 1.82 |
| Ba14–Se9 | 3.525 | 1 | 0.095 | 1.73 | 1.80 |
| Ba2–Se6 | 3.536 | 1 | 0.098 | 1.70 | 1.84 |
| Ba3–Se7 | 3.546 | 1 | 0.096 | 1.70 | 1.84 |
| Ba15–Se10 | 3.566 | 1 | 0.087 | 1.75 | 1.82 |
| Ba17–Se10 | 3.604 | 1 | 0.085 | 1.73 | 1.87 |
| Ba12–Se14 | 3.606 | 1 | 0.083 | 1.73 | 1.88 |
| Ba18–Se10 | 3.606 | 1 | 0.084 | 1.73 | 1.88 |
| Ba3–Se1 | 3.611 | 1 | 0.081 | 1.73 | 1.88 |
| Ba13–Se14 | 3.632 | 1 | 0.081 | 1.74 | 1.89 |
| Ba8–V1 | 3.151 | 1 | 0.116 | 1.70 | 1.45 |
| Ba13–V4 | 3.163 | 1 | 0.119 | 1.71 | 1.45 |
| Ba17–V3 | 3.167 | 1 | 0.117 | 1.71 | 1.46 |
| Ba6–V2 | 3.170 | 1 | 0.115 | 1.71 | 1.46 |
| Ba18–V3 | 3.474 | 1 | 0.089 | 1.77 | 1.70 |
| Ba12–V4 | 3.491 | 1 | 0.087 | 1.78 | 1.71 |
| Ba3–V1 | 3.591 | 1 | 0.081 | 1.80 | 1.80 |
| Ba2–V2 | 3.645 | 1 | 0.075 | 1.82 | 1.82 |
| Ba3–Ba8 | 3.776 | 1 | 0.045 | 1.89 | 1.89 |
| Ba2–Ba6 | 3.788 | 1 | 0.044 | 1.89 | 1.89 |
| Ba17–Ba18 | 3.818 | 1 | 0.042 | 1.91 | 1.91 |
| Ba12–Ba13 | 3.887 | 1 | 0.037 | 1.94 | 1.94 |
| Ba17–Ba20 | 4.272 | 1 | 0.029 | 2.14 | 2.14 |
| Ba13–Ba14 | 4.280 | 1 | 0.028 | 2.14 | 2.14 |
| Ba13–Ba19 | 4.396 | 1 | 0.025 | 2.20 | 2.20 |
| Ba4–Ba9 | 4.406 | 1 | 0.032 | 2.20 | 2.20 |
| Ba4–Ba9 | 4.423 | 1 | 0.033 | 2.21 | 2.21 |
| Ba10–Ba7 | 4.457 | 1 | 0.032 | 2.23 | 2.23 |
| Ba10–Ba7 | 4.473 | 1 | 0.033 | 2.24 | 2.24 |
| Ba19–Ba5 | 4.478 | 1 | 0.031 | 2.24 | 2.24 |
| Ba19–Ba5 | 4.486 | 1 | 0.031 | 2.24 | 2.24 |
| Ba1–Ba15 | 4.498 | 2 | 0.029 | 2.25 | 2.25 |
| Ba11–Ba16 | 4.504 | 1 | 0.030 | 2.25 | 2.25 |
| Ba11–Ba16 | 4.512 | 1 | 0.030 | 2.26 | 2.26 |
| Ba15–Ba17 | 4.516 | 1 | 0.026 | 2.21 | 2.30 |
| Ba16–Ba7 | 4.524 | 1 | 0.024 | 2.26 | 2.26 |
| Ba16–Ba7 | 4.549 | 1 | 0.023 | 2.27 | 2.27 |
| Ba1–Ba9 | 4.551 | 1 | 0.025 | 2.28 | 2.28 |
| Ba10–Ba11 | 4.563 | 1 | 0.025 | 2.28 | 2.28 |
| Ba13–Ba19 | 4.567 | 1 | 0.028 | 2.33 | 2.24 |
| Ba14–Ba19 | 4.569 | 1 | 0.028 | 2.28 | 2.28 |
| Ba1–Ba9 | 4.573 | 1 | 0.024 | 2.29 | 2.29 |
| Ba15–Ba20 | 4.593 | 1 | 0.028 | 2.30 | 2.30 |
| Ba10–Ba11 | 4.595 | 1 | 0.026 | 2.30 | 2.30 |
| Ba14–Ba19 | 4.598 | 1 | 0.028 | 2.30 | 2.30 |

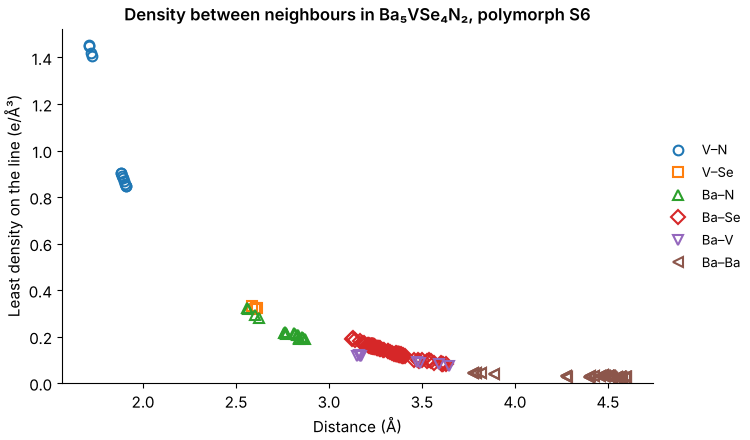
The least electron density on the straight line between each pair of neighbours, against their distance.

This is the density in e/Å³ along the densest contact of each pair of elements, against the share of the way from the first atom to the second.

| Share | V–N, 1.71 Å | V–Se, 2.58 Å | Ba–N, 2.56 Å | Ba–Se, 3.13 Å | Ba–V, 3.16 Å | Ba–Ba, 3.78 Å |
| --- | --- | --- | --- | --- | --- | --- |
| 0.15 | 21 | 10.8 | 31 | 14.1 | 13.4 | 5.76 |
| 0.20 | 12.5 | 5.75 | 9.33 | 3.72 | 3.57 | 2.01 |
| 0.25 | 9.2 | 2.5 | 3.37 | 1.79 | 1.74 | 1.03 |
| 0.30 | 6.01 | 1.07 | 1.84 | 1.03 | 0.987 | 0.494 |
| 0.35 | 3.72 | 0.53 | 1.16 | 0.579 | 0.536 | 0.223 |
| 0.40 | 2.39 | 0.358 | 0.736 | 0.33 | 0.291 | 0.102 |
| 0.45 | 1.72 | 0.335 | 0.476 | 0.218 | 0.173 | 0.0556 |
| 0.50 | 1.47 | 0.379 | 0.348 | 0.193 | 0.127 | 0.045 |
| 0.55 | 1.49 | 0.467 | 0.324 | 0.228 | 0.12 | 0.0597 |
| 0.60 | 1.71 | 0.605 | 0.388 | 0.316 | 0.141 | 0.112 |
| 0.65 | 2.08 | 0.805 | 0.551 | 0.464 | 0.204 | 0.24 |
| 0.70 | 2.58 | 1.11 | 0.861 | 0.696 | 0.398 | 0.522 |
| 0.75 | 3.2 | 1.81 | 1.38 | 1.06 | 1.04 | 1.07 |
| 0.80 | 3.92 | 4.72 | 2.18 | 2.04 | 3 | 2.05 |
| 0.85 | 5.8 | 19.2 | 3.21 | 7.69 | 7.98 | 5.77 |

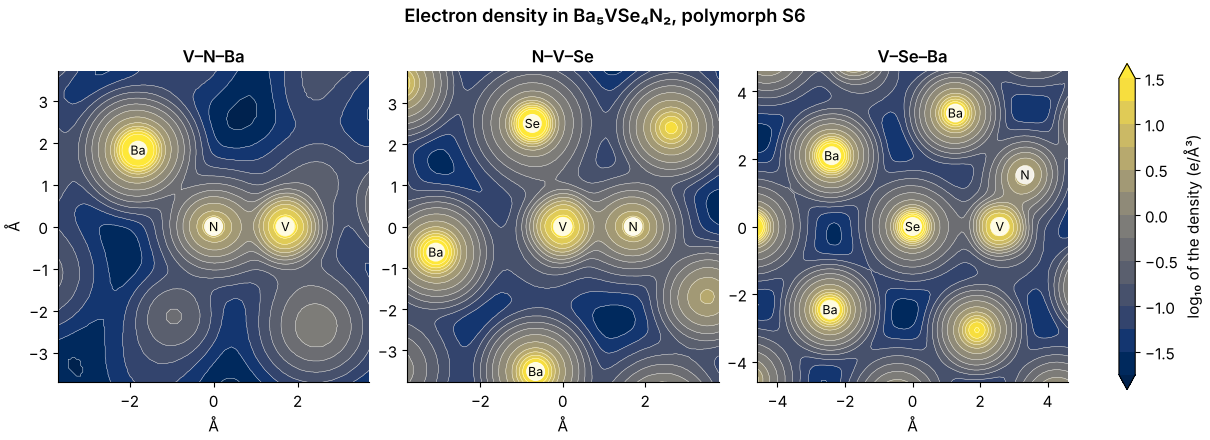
The density of all electrons in planes through V–N–Ba, N–V–Se and V–Se–Ba, with contours a quarter of a decade apart. Atoms within 0.35 Å of a plane are labelled.

The electron localisation function, ELF, is near 1 where electrons pair, 0.5 in a uniform gas, and near 0 between closed shells. It was found from the smooth valence orbitals, as the mean of the two spins', on a grid of 40×40×200 points, so it is only qualitative near a nucleus, and means nothing inside the cores. These are its values along the same lines.

| Share | V–N | V–Se | Ba–N | Ba–Se | Ba–V | Ba–Ba |
| --- | --- | --- | --- | --- | --- | --- |
| 0.25 | 0.73 | 0.61 | 0.83 | 0.88 | 0.89 | 0.89 |
| 0.30 | 0.70 | 0.34 | 0.86 | 0.85 | 0.85 | 0.81 |
| 0.35 | 0.60 | 0.14 | 0.83 | 0.71 | 0.71 | 0.58 |
| 0.40 | 0.46 | 0.12 | 0.69 | 0.39 | 0.38 | 0.18 |
| 0.45 | 0.35 | 0.28 | 0.40 | 0.16 | 0.13 | 0.03 |
| 0.50 | 0.39 | 0.57 | 0.19 | 0.16 | 0.06 | 0.02 |
| 0.55 | 0.53 | 0.78 | 0.18 | 0.39 | 0.06 | 0.04 |
| 0.60 | 0.68 | 0.85 | 0.36 | 0.67 | 0.05 | 0.24 |
| 0.65 | 0.79 | 0.86 | 0.64 | 0.81 | 0.06 | 0.63 |
| 0.70 | 0.81 | 0.85 | 0.80 | 0.85 | 0.14 | 0.84 |
| 0.75 | 0.75 | 0.81 | 0.85 | 0.85 | 0.44 | 0.91 |

| Pair | Mean ELF where the density is least |
| --- | --- |
| V–N | 0.33 |
| V–Se | 0.23 |
| Ba–N | 0.13 |
| Ba–Se | 0.11 |
| Ba–V | 0.08 |
| Ba–Ba | 0.03 |

Its maxima above 0.6 that lie over 0.45 Å from every nucleus mark bonding pairs, lone pairs, or the closed outer shell of an anion or a cation. One this close to a heavy atom can lie inside its core. In a void with almost no density the function is unreliable. Those over 0.5 Å beyond the nearest atom's covalent radius aren't listed. This is the highest beside each site.

| Nearest site | ELF | Fractional position | Distance (Å) | Next nearest | Its distance (Å) |
| --- | --- | --- | --- | --- | --- |
| Ba6 | 0.92 | 0.900 0.225 0.735 | 0.86 | N3 | 2.49 |
| Ba8 | 0.92 | 0.400 0.725 0.680 | 0.85 | N1 | 2.39 |
| Ba13 | 0.92 | 0.975 0.925 0.215 | 0.83 | N5 | 2.50 |
| Ba17 | 0.92 | 0.475 0.500 0.295 | 0.83 | N7 | 2.54 |
| Ba14 | 0.91 | 0.550 0.850 0.125 | 0.83 | N6 | 2.51 |
| Ba3 | 0.91 | 0.450 0.050 0.595 | 0.83 | Se1 | 2.78 |
| Ba18 | 0.91 | 0.450 0.475 0.200 | 0.85 | V3 | 2.87 |
| Ba20 | 0.91 | 0.050 0.475 0.385 | 0.82 | N8 | 2.43 |
| Ba12 | 0.91 | 0.950 0.950 0.310 | 0.86 | V4 | 2.84 |
| Ba7 | 0.91 | 0.425 0.475 0.830 | 0.81 | Se8 | 2.75 |
| Ba9 | 0.91 | 0.950 0.450 0.580 | 0.85 | Se5 | 2.73 |
| Ba2 | 0.91 | 0.025 0.825 0.775 | 0.85 | N1 | 2.73 |
| Ba15 | 0.91 | 0.375 0.125 0.420 | 0.80 | Se12 | 2.84 |
| Ba19 | 0.91 | 0.050 0.350 0.090 | 0.79 | Se15 | 2.73 |
| Ba16 | 0.91 | 0.550 0.875 0.920 | 0.81 | Se4 | 2.72 |
| Ba1 | 0.91 | 0.875 0.975 0.490 | 0.83 | Se1 | 2.83 |
| Ba10 | 0.91 | 0.875 0.350 0.890 | 0.82 | Se6 | 2.76 |
| Ba4 | 0.91 | 0.550 0.600 0.520 | 0.83 | Se5 | 2.75 |
| Ba11 | 0.91 | 0.900 0.975 0.985 | 0.81 | Se13 | 2.93 |
| Ba5 | 0.91 | 0.525 0.475 0.995 | 0.81 | Se8 | 2.85 |
| Se10 | 0.89 | 0.325 0.125 0.310 | 0.88 | Ba12 | 2.44 |
| Se14 | 0.89 | 0.825 0.300 0.200 | 0.89 | Ba18 | 2.45 |
| N8 | 0.88 | 0.925 0.450 0.335 | 0.69 | Ba20 | 2.16 |
| N6 | 0.88 | 0.425 0.000 0.175 | 0.72 | Ba14 | 2.21 |
| Se2 | 0.88 | 0.575 0.850 0.805 | 0.87 | Ba2 | 2.50 |
| Se3 | 0.88 | 0.075 0.100 0.605 | 0.92 | Ba3 | 2.53 |
| N4 | 0.88 | 0.000 0.525 0.675 | 0.71 | Ba6 | 2.06 |
| N2 | 0.88 | 0.500 0.400 0.740 | 0.63 | Ba8 | 2.19 |
| Se11 | 0.88 | 0.950 0.875 0.070 | 0.89 | Ba11 | 2.32 |
| Se6 | 0.88 | 0.050 0.425 0.830 | 0.90 | Ba10 | 2.60 |
| Se16 | 0.87 | 0.450 0.600 0.435 | 0.86 | Ba4 | 2.43 |
| Se7 | 0.87 | 0.525 0.500 0.580 | 0.89 | Ba4 | 2.46 |
| Se5 | 0.87 | 0.000 0.550 0.475 | 0.86 | Ba20 | 2.57 |
| Se8 | 0.87 | 0.525 0.400 0.935 | 0.90 | Ba5 | 2.50 |
| Se1 | 0.87 | 0.325 0.050 0.520 | 0.89 | Ba1 | 2.44 |
| Se4 | 0.87 | 0.075 0.875 0.885 | 0.90 | Ba16 | 2.54 |
| Se9 | 0.87 | 0.325 0.875 0.005 | 0.87 | Ba11 | 2.39 |
| Se13 | 0.87 | 0.075 0.400 0.020 | 0.90 | Ba5 | 2.48 |
| Se12 | 0.87 | 0.825 0.000 0.410 | 0.90 | Ba15 | 2.41 |
| Se15 | 0.87 | 0.350 0.450 0.095 | 0.90 | Ba19 | 2.60 |
| N1 | 0.86 | 0.100 0.025 0.700 | 0.66 | V2 | 1.51 |
| N3 | 0.86 | 0.600 0.925 0.710 | 0.64 | V1 | 1.47 |
| N5 | 0.86 | 0.300 0.725 0.265 | 0.66 | V3 | 1.52 |
| N7 | 0.86 | 0.800 0.700 0.245 | 0.65 | V4 | 1.49 |
| V3 | 0.82 | 0.475 0.825 0.255 | 0.48 | N7 | 1.68 |
| V2 | 0.82 | 0.950 0.950 0.685 | 0.49 | N1 | 1.70 |
| V4 | 0.81 | 0.975 0.600 0.255 | 0.46 | N5 | 1.70 |
| V1 | 0.81 | 0.425 0.000 0.725 | 0.45 | N1 | 1.66 |

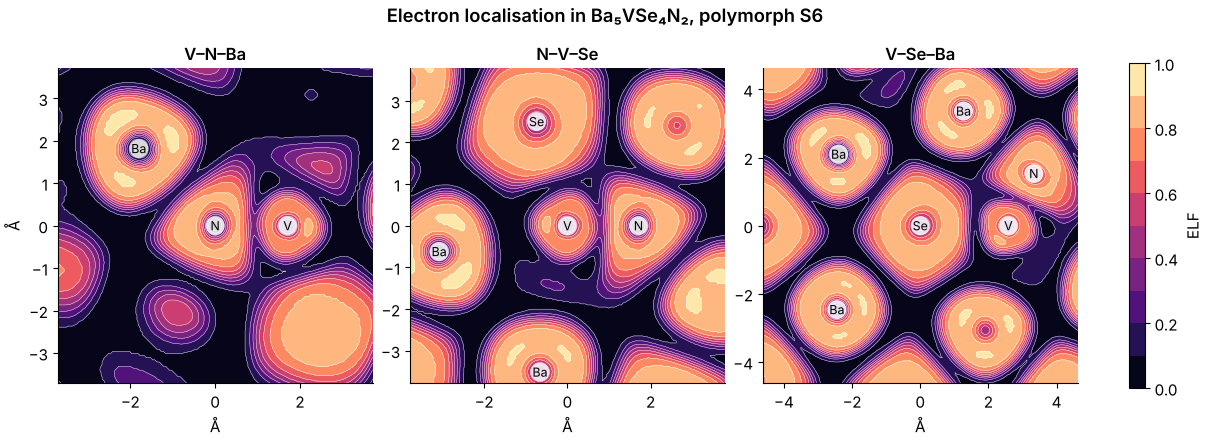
The electron localisation function of the valence electrons in planes through V–N–Ba, N–V–Se and V–Se–Ba. Atoms within 0.35 Å of a plane are labelled, and values inside their cores mean nothing. Any specks or ragged edges where the density is low are numerical noise.

VASP averages an electron's electrostatic energy in the smooth density over a small sphere round each nucleus. Between atoms of one element, a lower energy tends to bind the core electrons more tightly. It isn't a core level, which also feels exchange and correlation, and the true shape of the atom's own shells inside its sphere. So calculated core levels can split by more or less. These are VASP's values in eV, with the atoms in order of atomic number.

```
 average (electrostatic) potential at core
       1-121.3204       2-121.0555       3-121.3183       4-121.0451       5-121.1965
       6-120.9120       7-121.1990       8-120.9312       9-102.2486      10-102.2646
      11-102.1171      12-102.1679      13 -57.3254      14 -57.7730      15 -57.7615
      16 -57.3236      17 -57.2763      18 -57.4122      19 -57.4155      20 -57.4154
      21 -57.2656      22 -57.6537      23 -57.4890      24 -57.4391      25 -57.4131
      26 -57.7058      27 -57.4891      28 -57.4643      29 -88.8614      30 -88.9864
      31 -88.9761      32 -88.3911      33 -88.6012      34 -88.0459      35 -88.2978
      36 -88.0260      37 -88.2983      38 -88.5619      39 -88.5867      40 -88.4762
      41 -88.3830      42 -88.5984      43 -88.9457      44 -88.8339      45 -88.3351
      46 -88.4488      47 -88.8942      48 -88.4692
```

| Site | Energy at the core (eV) | Below the element's mean (eV) | Madelung potential of the Bader charges (V) | Of the nominal charges (V) |
| --- | --- | --- | --- | --- |
| Ba1 | -88.861 | +0.31 | -11.06 | -15.94 |
| Ba2 | -88.986 | +0.44 | -10.72 | -14.93 |
| Ba3 | -88.976 | +0.43 | -10.75 | -14.96 |
| Ba4 | -88.391 | -0.16 | -11.45 | -16.69 |
| Ba5 | -88.601 | +0.05 | -11.25 | -16.25 |
| Ba6 | -88.046 | -0.50 | -11.40 | -17.63 |
| Ba7 | -88.298 | -0.25 | -11.43 | -17.15 |
| Ba8 | -88.026 | -0.52 | -11.43 | -17.64 |
| Ba9 | -88.298 | -0.25 | -11.42 | -17.12 |
| Ba10 | -88.562 | +0.01 | -11.18 | -16.25 |
| Ba11 | -88.587 | +0.04 | -11.24 | -16.26 |
| Ba12 | -88.476 | -0.07 | -10.94 | -14.11 |
| Ba13 | -88.383 | -0.17 | -10.67 | -14.18 |
| Ba14 | -88.598 | +0.05 | -11.30 | -16.58 |
| Ba15 | -88.946 | +0.39 | -10.70 | -15.29 |
| Ba16 | -88.834 | +0.28 | -10.94 | -15.79 |
| Ba17 | -88.335 | -0.22 | -10.73 | -14.33 |
| Ba18 | -88.449 | -0.10 | -10.89 | -13.94 |
| Ba19 | -88.894 | +0.34 | -10.69 | -15.22 |
| Ba20 | -88.469 | -0.08 | -11.49 | -16.95 |
| V1 | -102.249 | +0.05 | -21.29 | -45.23 |
| V2 | -102.265 | +0.07 | -21.36 | -45.29 |
| V3 | -102.117 | -0.08 | -21.00 | -42.97 |
| V4 | -102.168 | -0.03 | -21.12 | -43.15 |
| Se1 | -57.325 | -0.15 | +10.46 | +13.94 |
| Se2 | -57.773 | +0.30 | +10.60 | +16.31 |
| Se3 | -57.761 | +0.29 | +10.55 | +16.23 |
| Se4 | -57.324 | -0.15 | +10.56 | +14.09 |
| Se5 | -57.276 | -0.20 | +10.57 | +14.07 |
| Se6 | -57.412 | -0.06 | +10.73 | +14.40 |
| Se7 | -57.416 | -0.06 | +10.77 | +14.46 |
| Se8 | -57.415 | -0.06 | +10.85 | +14.56 |
| Se9 | -57.266 | -0.21 | +10.46 | +13.95 |
| Se10 | -57.654 | +0.18 | +10.81 | +18.26 |
| Se11 | -57.489 | +0.01 | +10.96 | +14.93 |
| Se12 | -57.439 | -0.04 | +10.77 | +14.49 |
| Se13 | -57.413 | -0.06 | +10.71 | +14.43 |
| Se14 | -57.706 | +0.23 | +10.89 | +18.50 |
| Se15 | -57.489 | +0.01 | +10.92 | +14.85 |
| Se16 | -57.464 | -0.01 | +10.97 | +14.90 |
| N1 | -121.320 | +0.20 | +17.22 | +35.92 |
| N2 | -121.055 | -0.07 | +16.09 | +31.86 |
| N3 | -121.318 | +0.20 | +17.22 | +35.91 |
| N4 | -121.045 | -0.08 | +16.04 | +31.77 |
| N5 | -121.197 | +0.07 | +17.28 | +38.09 |
| N6 | -120.912 | -0.21 | +15.72 | +32.66 |
| N7 | -121.199 | +0.08 | +17.27 | +38.09 |
| N8 | -120.931 | -0.19 | +15.72 | +32.60 |

The Madelung potentials are Ewald sums over point charges at the other nuclei. A higher one binds electrons more tightly, but it leaves out the atom's own charge and the shapes of its neighbours, so it need not follow small shifts. Their energy, E = ½ Σ qV, is -9.46 eV per atom with the Bader charges and -27.67 with the nominal ones.

## Thermal expansion and heat capacity of polymorph S6

The phonons here are calculated in the learned interatomic potential that was used for the structure search.

A harmonic crystal doesn't expand. A real one does because its frequencies change with strain, so that straining it can lower the phonons' free energy at the cost of some elastic energy. Two routes are taken. The first expands to first order about the static structure, which gives every direction. The second finds the least of the free energy over several volumes, which also gives the bulk modulus against temperature, but it keeps the static shape of the cell at each volume. Neither includes the change of frequency that the phonons' own amplitudes bring.

### Polymorph S6

The structure (P1, 48 atoms) was taken from DFT and relaxed again in the learned potential, since phonons need a structure at rest in the forces that are used. Its volume went from 29.947 to 29.468 Å³ per atom, a change of −1.6%, and the furthest that an atom moved within the cell was 0.164 Å. The conventional cell is then a = 6.411, b = 6.665 and c = 33.100 Å, with α = 90.0°, β = 90.0° and γ = 90.0°.

The force constants come from moving each of the 48 atoms of the primitive cell by ±0.02 Å along three axes, in a supercell of 1440 atoms whose shortest repeat is 37.9 Å. On a mesh of 12×12×2 wave vectors, which avoids Γ, the frequencies reach 25.68 THz and average 4.93 THz. The lowest is 0.21 THz, so none on this mesh is imaginary.

The softest interpolated modes were calculated again in supercells that hold their wave vectors, which are given in the conventional cell's reciprocal axes.

| q | Atoms in the supercell | Lowest mode as interpolated (THz) | Calculated directly (THz) |
| --- | --- | --- | --- |
| (0, 1/2, 0) | 96 | 0.35i | 0.35i |

The mesh's modes are spread as follows, per atom of the crystal. Each mode is divided among the elements by their shares of its kinetic energy.

| Frequency (THz) | All | N | V | Se | Ba |
| --- | --- | --- | --- | --- | --- |
| 0.00 to 0.86 | 0.0236 | 0.0008 | 0.0014 | 0.0060 | 0.0153 |
| 0.86 to 1.71 | 0.2989 | 0.0076 | 0.0084 | 0.0709 | 0.2120 |
| 1.71 to 2.57 | 0.5906 | 0.0080 | 0.0089 | 0.1391 | 0.4345 |
| 2.57 to 3.42 | 0.6277 | 0.0081 | 0.0097 | 0.3010 | 0.3090 |
| 3.42 to 4.28 | 0.4042 | 0.0107 | 0.0131 | 0.2212 | 0.1592 |
| 4.28 to 5.14 | 0.3309 | 0.0127 | 0.0103 | 0.2166 | 0.0913 |
| 5.14 to 5.99 | 0.0933 | 0.0300 | 0.0217 | 0.0283 | 0.0134 |
| 5.99 to 6.85 | 0.0901 | 0.0407 | 0.0305 | 0.0125 | 0.0064 |
| 6.85 to 7.71 | 0.0881 | 0.0553 | 0.0254 | 0.0028 | 0.0046 |
| 7.71 to 8.56 | 0.0417 | 0.0280 | 0.0121 | 0.0005 | 0.0011 |
| 8.56 to 9.42 | 0.0434 | 0.0255 | 0.0165 | 0.0002 | 0.0013 |
| 9.42 to 10.27 | 0.0260 | 0.0144 | 0.0111 | 0.0002 | 0.0003 |
| 10.27 to 11.13 | 0.0284 | 0.0206 | 0.0074 | 0.0001 | 0.0003 |
| 11.13 to 11.99 | 0.0477 | 0.0385 | 0.0086 | 0.0001 | 0.0005 |
| 11.99 to 12.84 | 0.0527 | 0.0418 | 0.0103 | 0.0001 | 0.0005 |
| 12.84 to 13.70 | 0.0460 | 0.0211 | 0.0247 | 0.0001 | 0.0002 |
| 13.70 to 14.56 | 0.0313 | 0.0283 | 0.0028 | 0.0001 | 0.0001 |
| 14.56 to 15.41 | 0.0312 | 0.0263 | 0.0048 | 0.0001 | 0.0000 |
| 15.41 to 16.27 | 0.0122 | 0.0101 | 0.0020 | 0.0000 | 0.0000 |
| 16.27 to 17.12 | 0.0087 | 0.0071 | 0.0015 | 0.0000 | 0.0000 |
| 23.12 to 23.97 | 0.0152 | 0.0116 | 0.0035 | 0.0000 | 0.0000 |
| 23.97 to 24.83 | 0.0317 | 0.0243 | 0.0073 | 0.0000 | 0.0000 |
| 24.83 to 25.69 | 0.0365 | 0.0283 | 0.0081 | 0.0000 | 0.0000 |

#### Heat capacity and entropy

With x = hν/kT, a mode adds k·x²eˣ/(eˣ − 1)² to the heat capacity, k[x/(eˣ − 1) − ln(1 − e⁻ˣ)] to the entropy, and hν/2 + kT ln(1 − e⁻ˣ) to the free energy. These are averaged over the mesh, and given per atom. The mean square frequency is 45.73 THz², which corresponds to a Debye temperature of (h/k)·√(5⟨ν²⟩/3) = 419 K.

| T (K) | Free energy (meV) | Energy (meV) | Entropy (k) | Cv (k) | Cv (J/(g K)) |
| --- | --- | --- | --- | --- | --- |
| 0 | 30.59 | 30.59 | 0.0000 | 0.0000 | 0.0000 |
| 30 | 30.40 | 31.11 | 0.2752 | 0.6343 | 0.0585 |
| 40 | 30.06 | 31.81 | 0.5066 | 0.9839 | 0.0908 |
| 50 | 29.52 | 32.79 | 0.7590 | 1.2796 | 0.1181 |
| 75 | 27.20 | 36.15 | 1.3839 | 1.7906 | 0.1652 |
| 100 | 23.60 | 40.36 | 1.9441 | 2.0947 | 0.1932 |
| 125 | 18.88 | 45.10 | 2.4342 | 2.2918 | 0.2114 |
| 150 | 13.16 | 50.19 | 2.8648 | 2.4289 | 0.2241 |
| 200 | −0.80 | 61.07 | 3.5900 | 2.6051 | 0.2403 |
| 250 | −17.59 | 72.54 | 4.1837 | 2.7113 | 0.2501 |
| 300 | −36.72 | 84.38 | 4.6845 | 2.7807 | 0.2565 |
| 350 | −57.86 | 96.47 | 5.1170 | 2.8284 | 0.2609 |
| 400 | −80.74 | 108.74 | 5.4970 | 2.8626 | 0.2641 |
| 450 | −105.17 | 121.13 | 5.8357 | 2.8878 | 0.2664 |
| 500 | −130.98 | 133.61 | 6.1410 | 2.9068 | 0.2682 |
| 600 | −186.26 | 158.78 | 6.6735 | 2.9330 | 0.2706 |
| 700 | −245.77 | 184.13 | 7.1269 | 2.9497 | 0.2721 |
| 800 | −308.92 | 209.60 | 7.5216 | 2.9609 | 0.2732 |
| 900 | −375.27 | 235.16 | 7.8708 | 2.9688 | 0.2739 |
| 1000 | −444.47 | 260.76 | 8.1839 | 2.9745 | 0.2744 |

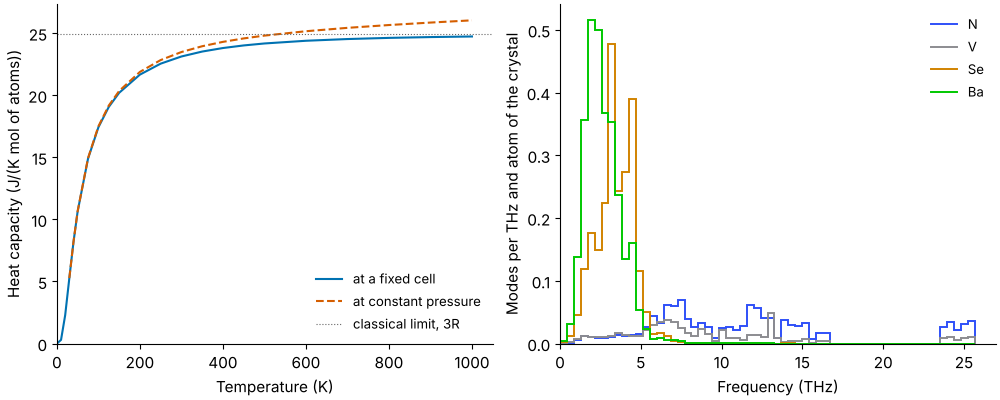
The lattice's heat capacity in S6 (left), and the density of the phonons from which it comes, divided among the elements by their shares of each mode's kinetic energy (right).

#### Stiffness

The cell was strained by ±0.6% in each of the six Voigt directions, with shears as engineering strains, and its atoms were relaxed each time. x, y and z are the Cartesian axes in which the conventional cell's unit vectors are a = (1.000, 0.000, 0.000), b = (0.000, 1.000, 0.001), c = (0.000, 0.000, 1.000). Stresses are in GPa, and positive in tension.

| Strain | xx | yy | zz | yz | xz | xy | Energy (meV/atom) | Largest shift (Å) |
| --- | --- | --- | --- | --- | --- | --- | --- | --- |
| +xx | 0.695 | 0.098 | 0.114 | −0.003 | −0.001 | −0.001 | 0.389 | 0.025 |
| −xx | −0.730 | −0.099 | −0.113 | 0.004 | 0.000 | 0.001 | 0.403 | 0.032 |
| +yy | 0.097 | 0.465 | 0.168 | −0.001 | 0.000 | 0.000 | 0.262 | 0.015 |
| −yy | −0.099 | −0.495 | −0.173 | 0.001 | 0.000 | 0.000 | 0.273 | 0.015 |
| +zz | 0.111 | 0.166 | 0.496 | −0.003 | 0.000 | 0.000 | 0.279 | 0.022 |
| −zz | −0.116 | −0.174 | −0.528 | 0.003 | 0.000 | 0.000 | 0.291 | 0.022 |
| +yz | −0.004 | −0.001 | −0.003 | 0.102 | 0.000 | 0.000 | 0.056 | 0.008 |
| −yz | 0.004 | 0.001 | 0.003 | −0.101 | 0.000 | 0.000 | 0.059 | 0.008 |
| +xz | −0.001 | 0.001 | 0.001 | 0.000 | 0.106 | 0.000 | 0.061 | 0.009 |
| −xz | 0.000 | 0.000 | 0.001 | 0.000 | −0.106 | 0.000 | 0.061 | 0.009 |
| +xy | −0.001 | 0.000 | 0.001 | 0.000 | 0.000 | 0.111 | 0.064 | 0.011 |
| −xy | 0.001 | 0.000 | 0.001 | 0.000 | 0.001 | −0.111 | 0.064 | 0.011 |

Each column of the stiffness is the difference between two such stresses over 0.012. So C₁₁ = (0.695 − (−0.730))/0.012 = 118.8 GPa. Making the matrix symmetric and giving it the relaxed structure's symmetry changes no entry by more than 0.1 GPa.

| C (GPa) | xx | yy | zz | yz | xz | xy |
| --- | --- | --- | --- | --- | --- | --- |
| xx | 118.8 | 16.4 | 18.9 | −0.6 | −0.1 | −0.2 |
| yy | 16.4 | 80.0 | 28.4 | −0.1 | 0.0 | 0.0 |
| zz | 18.9 | 28.4 | 85.4 | −0.5 | 0.0 | 0.0 |
| yz | −0.6 | −0.1 | −0.5 | 16.9 | 0.0 | 0.0 |
| xz | −0.1 | 0.0 | 0.0 | 0.0 | 17.7 | −0.1 |
| xy | −0.2 | 0.0 | 0.0 | 0.0 | −0.1 | 18.5 |

Its least eigenvalue is 16.9 GPa, so it resists every strain. Its inverse is the compliance S, and one over the sum of S's upper left nine entries is the static bulk modulus under even pressure, 45.1 GPa.

#### Grüneisen parameters

The force constants were calculated again in each of the twelve strained cells. A mode with eigenvector e and angular frequency ω then has γᵢ = −⟨e|∂D/∂εᵢ|e⟩/(2ω²) = −∂ln ω/∂εᵢ, where D is the dynamical matrix, and its volume parameter is the mean of γ along x, y and z. The optical modes at Γ are these. Modes within 0.005 THz share their mean. No separate long-range electric term is added to the phonons, so the splitting of longitudinal from transverse optical modes is missing at Γ and rough near it.

| Mode | THz | Mostly | γ xx | γ yy | γ zz | γ volume |
| --- | --- | --- | --- | --- | --- | --- |
| 4 | 0.51 | Ba 64% | −1.66 | 0.34 | −1.46 | −0.93 |
| 5 | 0.51 | Ba 65% | −1.02 | −1.06 | −0.83 | −0.97 |
| 6 | 0.56 | Ba 64% | −0.50 | −0.95 | −1.45 | −0.97 |
| 7 | 0.57 | Ba 63% | −1.39 | 0.15 | −0.86 | −0.70 |
| 8 | 0.82 | Ba 72% | −12.12 | 3.96 | 2.23 | −1.98 |
| 9 | 0.92 | Ba 69% | −11.44 | 4.65 | 3.43 | −1.12 |
| 10 | 0.94 | Ba 62% | −1.91 | 0.76 | −0.89 | −0.68 |
| 11 | 1.04 | Ba 63% | −1.41 | −0.16 | −0.99 | −0.85 |
| 12 | 1.05 | Ba 63% | −2.46 | 0.59 | −0.65 | −0.84 |
| 13 | 1.09 | Ba 71% | −0.99 | 0.37 | 3.12 | 0.84 |
| 14 | 1.17 | Ba 49% | −0.94 | −0.10 | 4.07 | 1.01 |
| 15 | 1.20 | Ba 66% | −3.14 | 0.68 | −1.36 | −1.28 |
| 16 | 1.25 | Ba 61% | −2.20 | −0.59 | 4.09 | 0.43 |
| 17 | 1.32 | Ba 63% | −1.63 | 0.41 | −0.91 | −0.71 |
| 18 | 1.36 | Ba 64% | −0.25 | −1.01 | −1.09 | −0.78 |
| 19 | 1.39 | Ba 59% | −2.14 | −0.17 | −0.26 | −0.86 |
| 20 | 1.48 | Ba 67% | −1.71 | 0.46 | −0.70 | −0.65 |
| 21 | 1.50 | Ba 61% | −1.68 | −1.19 | 2.28 | −0.20 |
| 22 | 1.51 | Ba 64% | −0.49 | −1.23 | 0.46 | −0.42 |
| 23 | 1.57 | Ba 71% | −2.04 | 0.51 | 1.82 | 0.10 |
| 24 | 1.60 | Ba 63% | 0.22 | −1.19 | −0.63 | −0.53 |
| 25 | 1.62 | Ba 79% | −3.91 | 0.55 | 5.85 | 0.83 |
| 26 | 1.68 | Ba 63% | −2.71 | 0.25 | −0.55 | −1.00 |
| 27 | 1.73 | Ba 63% | −2.11 | 0.55 | −0.13 | −0.57 |
| 28 | 1.75 | Ba 76% | −1.67 | 0.64 | 1.03 | 0.00 |
| 29 | 1.81 | Ba 69% | −1.26 | 0.84 | 0.94 | 0.18 |
| 30 | 1.81 | Ba 67% | −0.47 | 0.32 | 0.45 | 0.10 |
| 31 | 1.84 | Ba 79% | −1.26 | 0.74 | 2.44 | 0.64 |
| 32 | 1.90 | Ba 69% | −1.59 | 0.70 | 2.00 | 0.37 |
| 33 | 1.91 | Ba 66% | −1.13 | 0.28 | 1.20 | 0.12 |
| 34 | 1.92 | Ba 67% | −0.75 | 0.56 | 5.15 | 1.65 |
| 35 | 1.97 | Ba 59% | −1.64 | 0.87 | 0.84 | 0.02 |
| 36 | 2.03 | Ba 68% | −1.65 | 0.93 | 1.87 | 0.38 |
| 37 | 2.05 | Ba 63% | −1.79 | 0.99 | 2.20 | 0.47 |
| 38 | 2.08 | Ba 67% | −1.72 | 0.45 | 1.83 | 0.18 |
| 39 | 2.12 | Ba 66% | −1.35 | 1.24 | 0.92 | 0.27 |
| 40 | 2.19 | Ba 71% | −1.27 | 1.07 | 1.47 | 0.42 |
| 41 | 2.21 | Ba 60% | −1.59 | 0.86 | 3.00 | 0.76 |
| 42 | 2.28 | Ba 56% | −0.97 | 0.88 | 0.77 | 0.22 |
| 43 | 2.32 | Ba 69% | −0.81 | 1.07 | 2.35 | 0.87 |
| 44 | 2.34 | Ba 71% | −0.50 | 0.78 | 3.09 | 1.12 |
| 45 | 2.42 | Ba 64% | −0.35 | 0.57 | 0.92 | 0.38 |
| 46 | 2.43 | Ba 66% | −0.99 | 0.93 | 2.30 | 0.75 |
| 47 | 2.46 | Ba 81% | −0.06 | 0.95 | 2.44 | 1.11 |
| 48 | 2.48 | Ba 68% | −0.95 | 1.02 | 0.53 | 0.20 |
| 49 | 2.56 | Ba 72% | −0.56 | 1.04 | 2.11 | 0.86 |
| 50 | 2.59 | Ba 68% | −0.13 | 0.45 | 0.72 | 0.35 |
| 51 | 2.61 | Ba 72% | −0.73 | 0.96 | 0.61 | 0.28 |
| 52 | 2.64 | Ba 69% | −0.17 | 0.81 | 1.38 | 0.67 |
| 53 | 2.66 | Ba 70% | 0.17 | 1.38 | 2.46 | 1.34 |
| 54 | 2.67 | Ba 67% | 0.05 | 0.36 | 0.40 | 0.27 |
| 55 | 2.73 | Ba 65% | 0.39 | 1.60 | 3.52 | 1.84 |
| 56 | 2.76 | Ba 68% | −0.20 | 1.85 | 3.96 | 1.87 |
| 57 | 2.80 | Ba 60% | −0.31 | 1.68 | 3.74 | 1.70 |
| 58 | 2.84 | Ba 56% | −0.93 | 4.98 | 1.59 | 1.88 |
| 59 | 2.90 | Ba 62% | −0.55 | 1.22 | 4.35 | 1.67 |
| 60 | 2.93 | Ba 73% | −0.28 | 3.28 | 2.34 | 1.78 |
| 61 | 2.95 | Ba 52% | −0.74 | 5.95 | 1.18 | 2.13 |
| 62 | 2.97 | Ba 53% | −0.61 | 2.26 | 3.70 | 1.79 |
| 63 | 3.02 | Se 60% | −1.38 | 8.45 | −0.33 | 2.25 |
| 64 | 3.03 | Se 58% | −1.29 | 8.39 | 0.01 | 2.37 |
| 65 | 3.04 | Se 58% | −1.22 | 7.93 | 0.05 | 2.26 |
| 66 | 3.05 | Se 55% | −1.02 | 7.93 | 0.04 | 2.32 |
| 67 | 3.07 | Ba 48% | −0.68 | 2.09 | 2.56 | 1.32 |
| 68 | 3.09 | Se 66% | −1.46 | 8.46 | 0.13 | 2.38 |
| 69 | 3.13 | Ba 58% | −0.53 | 1.65 | 2.84 | 1.32 |
| 70 | 3.15 | Ba 50% | −0.39 | 3.37 | 2.78 | 1.92 |
| 71 | 3.19 | Ba 56% | −0.50 | 3.39 | 2.11 | 1.67 |
| 72 | 3.23 | Se 57% | −0.31 | 2.62 | 2.29 | 1.53 |
| 73 | 3.28 | Se 50% | 0.02 | 4.80 | 0.64 | 1.82 |
| 74 | 3.30 | Se 61% | −0.30 | 4.54 | 1.57 | 1.94 |
| 75 | 3.35 | Se 68% | −0.17 | 7.03 | 0.09 | 2.31 |
| 76 | 3.36 | Se 62% | −0.10 | 5.24 | 0.91 | 2.02 |
| 77 | 3.38 | Se 62% | −0.16 | 5.11 | 1.25 | 2.07 |
| 78 | 3.43 | Se 68% | −0.08 | 6.40 | 0.36 | 2.23 |
| 79 | 3.46 | Se 67% | −0.18 | 4.46 | 1.67 | 1.98 |
| 80 | 3.49 | Ba 46% | 0.33 | 2.31 | 2.96 | 1.87 |
| 81 | 3.56 | Se 56% | −0.08 | 2.73 | 2.62 | 1.75 |
| 82 | 3.57 | Ba 48% | −0.05 | 2.82 | 2.56 | 1.78 |
| 83 | 3.72 | Se 51% | −0.14 | 1.14 | 3.21 | 1.40 |
| 84 | 3.74 | Se 58% | −0.23 | 1.33 | 4.47 | 1.86 |
| 85 | 3.84 | Se 51% | 0.01 | 1.24 | 2.73 | 1.33 |
| 86 | 4.04 | Se 59% | −0.18 | 0.96 | 4.57 | 1.78 |
| 87 | 4.15 | Ba 48% | 1.91 | 0.53 | 2.00 | 1.48 |
| 88 | 4.15 | Se 47% | 1.91 | 0.53 | 2.00 | 1.48 |
| 89 | 4.16 | Se 49% | 1.91 | 0.53 | 2.00 | 1.48 |
| 90 | 4.16 | Se 61% | 6.18 | −0.39 | −0.11 | 1.89 |
| 91 | 4.22 | Se 64% | 6.56 | −0.32 | −0.17 | 2.02 |
| 92 | 4.22 | Se 64% | 6.56 | −0.32 | −0.17 | 2.02 |
| 93 | 4.24 | Se 63% | 6.30 | 0.01 | −0.22 | 2.03 |
| 94 | 4.25 | Se 64% | 6.43 | −0.12 | −0.12 | 2.06 |
| 95 | 4.27 | Se 64% | 6.42 | −0.26 | −0.07 | 2.03 |
| 96 | 4.29 | Se 65% | 5.76 | 0.10 | 0.04 | 1.97 |
| 97 | 4.30 | Se 68% | 2.52 | 1.64 | 0.94 | 1.70 |
| 98 | 4.32 | Se 66% | 4.85 | 0.49 | 0.23 | 1.86 |
| 99 | 4.34 | Se 67% | 1.63 | 0.51 | 3.29 | 1.81 |
| 100 | 4.37 | Se 65% | 5.49 | −0.05 | 0.38 | 1.94 |
| 101 | 4.38 | Se 65% | 5.52 | 0.03 | 0.34 | 1.96 |
| 102 | 4.40 | Se 64% | 5.83 | 0.01 | 0.17 | 2.00 |
| 103 | 4.43 | Se 65% | 5.73 | 0.04 | −0.04 | 1.91 |
| 104 | 4.48 | Se 68% | 5.55 | −0.13 | −0.09 | 1.78 |
| 105 | 4.54 | Se 62% | 5.67 | −0.07 | −0.09 | 1.84 |
| 106 | 4.63 | Se 69% | 5.48 | −0.16 | −0.11 | 1.73 |
| 107 | 4.76 | Se 72% | 0.46 | 0.89 | 3.26 | 1.54 |
| 108 | 4.96 | Se 70% | 0.63 | 1.31 | 3.11 | 1.68 |
| 109 | 5.00 | Se 70% | 0.19 | 0.77 | 3.22 | 1.39 |
| 110 | 5.19 | Se 68% | 0.05 | 0.66 | 3.21 | 1.31 |
| 111 | 5.39 | Se 41% | 0.95 | 0.94 | 4.11 | 2.00 |
| 112 | 5.63 | N 84% | −2.62 | 1.44 | 0.06 | −0.38 |
| 113 | 5.85 | N 83% | 0.44 | 0.11 | 2.67 | 1.07 |
| 114 | 6.02 | V 35% | 0.24 | 0.79 | 1.64 | 0.89 |
| 115 | 6.09 | N 72% | −1.49 | 1.10 | 1.86 | 0.49 |
| 116 | 6.15 | V 38% | −0.28 | 0.80 | 1.55 | 0.69 |
| 117 | 6.28 | V 42% | 0.22 | 1.02 | 1.98 | 1.07 |
| 118 | 6.56 | N 67% | −1.47 | 1.02 | 2.12 | 0.56 |
| 119 | 6.72 | N 87% | −2.73 | 4.67 | 1.83 | 1.26 |
| 120 | 6.83 | N 71% | −2.87 | 0.71 | 3.03 | 0.29 |
| 121 | 6.86 | V 45% | 0.23 | 0.93 | 2.76 | 1.31 |
| 122 | 7.24 | V 65% | 0.01 | 1.03 | 2.62 | 1.22 |
| 123 | 7.87 | N 92% | 0.31 | 0.24 | 1.68 | 0.74 |
| 124 | 8.42 | N 54% | −0.07 | 0.33 | 0.44 | 0.23 |
| 125 | 8.92 | N 76% | 2.86 | 1.10 | 0.34 | 1.43 |
| 126 | 9.08 | V 60% | 1.52 | 0.23 | 0.67 | 0.81 |
| 127 | 9.91 | V 64% | 1.14 | 0.09 | 0.76 | 0.66 |
| 128 | 10.45 | N 81% | 2.33 | 0.66 | 0.50 | 1.16 |
| 129 | 11.29 | N 92% | −0.27 | 0.62 | 0.53 | 0.29 |
| 130 | 11.63 | N 88% | −0.55 | 0.44 | 1.03 | 0.31 |
| 131 | 11.95 | N 83% | 0.61 | 1.25 | 1.06 | 0.97 |
| 132 | 12.03 | N 90% | 0.67 | 0.59 | 0.84 | 0.70 |
| 133 | 12.24 | N 91% | 0.14 | 0.45 | 0.52 | 0.37 |
| 134 | 12.86 | N 88% | 0.72 | 0.82 | 0.92 | 0.82 |
| 135 | 12.95 | V 82% | 1.31 | −0.25 | −0.01 | 0.35 |
| 136 | 13.14 | V 83% | 0.76 | −0.01 | 0.60 | 0.45 |
| 137 | 13.94 | N 93% | 5.55 | 0.93 | 0.60 | 2.36 |
| 138 | 14.07 | N 92% | 1.31 | 2.83 | 1.52 | 1.89 |
| 139 | 15.14 | N 81% | 1.69 | −0.31 | 0.85 | 0.75 |
| 140 | 16.43 | N 82% | 0.84 | 2.03 | 0.01 | 0.96 |
| 141 | 24.38 | N 77% | 0.32 | 0.23 | 0.68 | 0.41 |
| 142 | 24.50 | N 77% | 0.33 | 0.29 | 0.78 | 0.46 |
| 143 | 24.67 | N 78% | 0.26 | 0.47 | 0.60 | 0.44 |
| 144 | 25.70 | N 79% | 0.20 | 0.41 | 0.62 | 0.41 |

Over the whole mesh, with the branches numbered by frequency at each wave vector:

| Branch | Range (THz) | Mean γ | Its standard deviation | Heat capacity at 300 K (k) | Mostly |
| --- | --- | --- | --- | --- | --- |
| 1 | 0.21 to 1.31 | 2.74 | 14.68 | 0.998 | Ba 71% |
| 2 | 0.31 to 1.37 | −0.13 | 0.75 | 0.998 | Ba 74% |
| 3 | 0.43 to 1.43 | −0.20 | 0.70 | 0.997 | Ba 73% |
| 4 | 0.46 to 1.50 | 0.25 | 0.63 | 0.997 | Ba 72% |
| 5 | 0.51 to 1.55 | 0.28 | 0.70 | 0.997 | Ba 71% |
| 6 | 0.69 to 1.60 | 0.38 | 0.61 | 0.996 | Ba 71% |
| 7 | 0.71 to 1.68 | 0.51 | 0.60 | 0.996 | Ba 71% |
| 8 | 0.85 to 1.72 | 0.45 | 0.57 | 0.996 | Ba 70% |
| 9 | 0.90 to 1.73 | 0.48 | 0.56 | 0.995 | Ba 71% |
| 10 | 0.94 to 1.76 | 0.55 | 0.60 | 0.995 | Ba 71% |
| 11 | 0.98 to 1.84 | 0.47 | 0.62 | 0.995 | Ba 71% |
| 12 | 1.07 to 1.87 | 0.61 | 0.66 | 0.995 | Ba 70% |
| 13 | 1.12 to 1.90 | 0.70 | 0.64 | 0.994 | Ba 71% |
| 14 | 1.19 to 1.93 | 0.74 | 0.61 | 0.994 | Ba 72% |
| 15 | 1.24 to 1.96 | 0.65 | 0.63 | 0.994 | Ba 71% |
| 16 | 1.31 to 2.00 | 0.70 | 0.54 | 0.994 | Ba 71% |
| 17 | 1.35 to 2.01 | 0.73 | 0.54 | 0.993 | Ba 71% |
| 18 | 1.38 to 2.03 | 0.71 | 0.57 | 0.993 | Ba 71% |
| 19 | 1.43 to 2.05 | 0.75 | 0.58 | 0.993 | Ba 71% |
| 20 | 1.49 to 2.07 | 0.79 | 0.44 | 0.993 | Ba 72% |
| 21 | 1.51 to 2.14 | 0.80 | 0.49 | 0.993 | Ba 72% |
| 22 | 1.54 to 2.17 | 0.81 | 0.51 | 0.992 | Ba 72% |
| 23 | 1.58 to 2.18 | 0.96 | 0.44 | 0.992 | Ba 73% |
| 24 | 1.61 to 2.19 | 0.85 | 0.50 | 0.992 | Ba 73% |
| 25 | 1.64 to 2.22 | 0.82 | 0.52 | 0.992 | Ba 74% |
| 26 | 1.68 to 2.23 | 0.80 | 0.59 | 0.991 | Ba 74% |
| 27 | 1.74 to 2.24 | 0.94 | 0.49 | 0.991 | Ba 74% |
| 28 | 1.76 to 2.25 | 0.99 | 0.45 | 0.991 | Ba 75% |
| 29 | 1.79 to 2.27 | 1.00 | 0.41 | 0.991 | Ba 74% |
| 30 | 1.81 to 2.28 | 0.98 | 0.41 | 0.990 | Ba 75% |
| 31 | 1.85 to 2.29 | 1.04 | 0.38 | 0.990 | Ba 76% |
| 32 | 1.88 to 2.32 | 1.03 | 0.38 | 0.990 | Ba 75% |
| 33 | 1.91 to 2.35 | 1.08 | 0.42 | 0.990 | Ba 76% |
| 34 | 1.94 to 2.38 | 1.10 | 0.44 | 0.990 | Ba 76% |
| 35 | 1.97 to 2.40 | 1.08 | 0.42 | 0.989 | Ba 77% |
| 36 | 2.03 to 2.42 | 1.11 | 0.41 | 0.989 | Ba 76% |
| 37 | 2.06 to 2.46 | 1.17 | 0.42 | 0.989 | Ba 75% |
| 38 | 2.09 to 2.55 | 1.11 | 0.47 | 0.988 | Ba 73% |
| 39 | 2.14 to 2.57 | 1.13 | 0.45 | 0.988 | Ba 74% |
| 40 | 2.18 to 2.61 | 1.15 | 0.40 | 0.988 | Ba 75% |
| 41 | 2.20 to 2.67 | 1.17 | 0.34 | 0.987 | Ba 71% |
| 42 | 2.25 to 2.69 | 1.15 | 0.33 | 0.987 | Ba 70% |
| 43 | 2.30 to 2.77 | 1.17 | 0.35 | 0.986 | Ba 66% |
| 44 | 2.34 to 2.85 | 1.18 | 0.29 | 0.986 | Ba 67% |
| 45 | 2.39 to 2.90 | 1.19 | 0.28 | 0.986 | Ba 66% |
| 46 | 2.43 to 2.93 | 1.26 | 0.40 | 0.985 | Ba 58% |
| 47 | 2.46 to 2.94 | 1.34 | 0.44 | 0.985 | Ba 55% |
| 48 | 2.49 to 2.96 | 1.30 | 0.33 | 0.984 | Ba 58% |
| 49 | 2.52 to 3.01 | 1.26 | 0.32 | 0.984 | Ba 56% |
| 50 | 2.56 to 3.03 | 1.22 | 0.36 | 0.984 | Ba 58% |
| 51 | 2.58 to 3.06 | 1.24 | 0.35 | 0.983 | Ba 58% |
| 52 | 2.62 to 3.08 | 1.26 | 0.38 | 0.983 | Ba 58% |
| 53 | 2.66 to 3.10 | 1.33 | 0.30 | 0.983 | Ba 58% |
| 54 | 2.69 to 3.14 | 1.34 | 0.33 | 0.982 | Ba 57% |
| 55 | 2.72 to 3.15 | 1.40 | 0.31 | 0.982 | Ba 56% |
| 56 | 2.74 to 3.19 | 1.50 | 0.25 | 0.982 | Ba 55% |
| 57 | 2.80 to 3.19 | 1.52 | 0.26 | 0.981 | Ba 54% |
| 58 | 2.83 to 3.21 | 1.53 | 0.20 | 0.981 | Ba 51% |
| 59 | 2.87 to 3.22 | 1.55 | 0.21 | 0.981 | Ba 51% |
| 60 | 2.92 to 3.24 | 1.55 | 0.18 | 0.980 | Ba 51% |
| 61 | 2.94 to 3.26 | 1.62 | 0.21 | 0.980 | Se 50% |
| 62 | 2.98 to 3.28 | 1.65 | 0.19 | 0.980 | Se 52% |
| 63 | 3.02 to 3.29 | 1.71 | 0.26 | 0.979 | Se 56% |
| 64 | 3.03 to 3.31 | 1.69 | 0.25 | 0.979 | Se 54% |
| 65 | 3.04 to 3.32 | 1.66 | 0.25 | 0.979 | Se 55% |
| 66 | 3.06 to 3.33 | 1.67 | 0.20 | 0.978 | Se 58% |
| 67 | 3.08 to 3.34 | 1.67 | 0.19 | 0.978 | Se 58% |
| 68 | 3.10 to 3.36 | 1.68 | 0.21 | 0.978 | Se 58% |
| 69 | 3.12 to 3.45 | 1.70 | 0.19 | 0.977 | Se 56% |
| 70 | 3.15 to 3.50 | 1.63 | 0.14 | 0.977 | Se 55% |
| 71 | 3.19 to 3.52 | 1.64 | 0.18 | 0.977 | Se 54% |
| 72 | 3.23 to 3.53 | 1.66 | 0.18 | 0.976 | Se 56% |
| 73 | 3.27 to 3.59 | 1.65 | 0.18 | 0.976 | Se 55% |
| 74 | 3.30 to 3.61 | 1.63 | 0.22 | 0.975 | Se 55% |
| 75 | 3.33 to 3.62 | 1.66 | 0.26 | 0.975 | Se 56% |
| 76 | 3.35 to 3.70 | 1.66 | 0.27 | 0.975 | Se 54% |
| 77 | 3.36 to 3.70 | 1.60 | 0.24 | 0.974 | Se 52% |
| 78 | 3.40 to 3.71 | 1.64 | 0.26 | 0.974 | Se 51% |
| 79 | 3.43 to 3.74 | 1.60 | 0.22 | 0.973 | Se 49% |
| 80 | 3.45 to 3.77 | 1.54 | 0.17 | 0.973 | Ba 47% |
| 81 | 3.52 to 3.80 | 1.66 | 0.21 | 0.972 | Se 46% |
| 82 | 3.56 to 3.84 | 1.62 | 0.15 | 0.971 | Se 47% |
| 83 | 3.65 to 3.87 | 1.58 | 0.15 | 0.971 | Se 47% |
| 84 | 3.68 to 3.93 | 1.53 | 0.16 | 0.970 | Se 46% |
| 85 | 3.75 to 4.00 | 1.52 | 0.21 | 0.969 | Se 47% |
| 86 | 3.80 to 4.06 | 1.66 | 0.26 | 0.968 | Se 51% |
| 87 | 3.84 to 4.12 | 1.61 | 0.24 | 0.967 | Se 47% |
| 88 | 3.97 to 4.17 | 1.67 | 0.29 | 0.965 | Se 55% |
| 89 | 4.06 to 4.21 | 1.56 | 0.23 | 0.964 | Se 61% |
| 90 | 4.07 to 4.25 | 1.60 | 0.21 | 0.963 | Se 69% |
| 91 | 4.13 to 4.29 | 1.63 | 0.23 | 0.963 | Se 71% |
| 92 | 4.14 to 4.32 | 1.67 | 0.23 | 0.962 | Se 74% |
| 93 | 4.17 to 4.34 | 1.67 | 0.27 | 0.962 | Se 74% |
| 94 | 4.20 to 4.36 | 1.64 | 0.27 | 0.962 | Se 73% |
| 95 | 4.22 to 4.38 | 1.63 | 0.25 | 0.961 | Se 72% |
| 96 | 4.25 to 4.40 | 1.61 | 0.26 | 0.961 | Se 72% |
| 97 | 4.28 to 4.43 | 1.58 | 0.26 | 0.961 | Se 72% |
| 98 | 4.31 to 4.45 | 1.56 | 0.25 | 0.960 | Se 71% |
| 99 | 4.34 to 4.47 | 1.53 | 0.26 | 0.960 | Se 70% |
| 100 | 4.36 to 4.51 | 1.55 | 0.23 | 0.959 | Se 70% |
| 101 | 4.38 to 4.55 | 1.49 | 0.24 | 0.958 | Se 67% |
| 102 | 4.42 to 4.57 | 1.41 | 0.22 | 0.958 | Se 65% |
| 103 | 4.43 to 4.64 | 1.39 | 0.24 | 0.957 | Se 65% |
| 104 | 4.48 to 4.68 | 1.37 | 0.24 | 0.956 | Se 64% |
| 105 | 4.54 to 4.74 | 1.32 | 0.30 | 0.955 | Se 60% |
| 106 | 4.61 to 4.88 | 1.25 | 0.27 | 0.954 | Se 59% |
| 107 | 4.76 to 4.94 | 1.27 | 0.18 | 0.952 | Se 62% |
| 108 | 4.83 to 5.02 | 1.35 | 0.26 | 0.950 | Se 60% |
| 109 | 4.92 to 5.18 | 1.26 | 0.22 | 0.948 | Se 61% |
| 110 | 5.06 to 5.32 | 1.21 | 0.22 | 0.945 | Se 57% |
| 111 | 5.19 to 5.43 | 1.17 | 0.45 | 0.942 | Se 38% |
| 112 | 5.41 to 5.60 | 0.94 | 0.72 | 0.938 | N 40% |
| 113 | 5.65 to 5.90 | 0.95 | 0.26 | 0.932 | N 48% |
| 114 | 5.79 to 6.07 | 0.95 | 0.29 | 0.929 | N 40% |
| 115 | 6.09 to 6.40 | 1.25 | 0.41 | 0.921 | V 38% |
| 116 | 6.11 to 6.65 | 1.07 | 0.51 | 0.917 | N 41% |
| 117 | 6.26 to 7.01 | 0.72 | 0.34 | 0.911 | N 46% |
| 118 | 6.48 to 7.13 | 0.65 | 0.15 | 0.908 | N 58% |
| 119 | 6.66 to 7.37 | 0.90 | 0.33 | 0.904 | N 60% |
| 120 | 6.73 to 7.50 | 0.70 | 0.33 | 0.900 | N 65% |
| 121 | 6.85 to 7.55 | 0.57 | 0.30 | 0.896 | N 61% |
| 122 | 7.22 to 7.72 | 0.74 | 0.23 | 0.889 | N 66% |
| 123 | 7.37 to 8.19 | 0.62 | 0.16 | 0.880 | N 70% |
| 124 | 7.89 to 8.39 | 0.34 | 0.19 | 0.870 | N 62% |
| 125 | 8.17 to 9.08 | 1.06 | 0.27 | 0.853 | N 58% |
| 126 | 8.74 to 9.37 | 1.13 | 0.27 | 0.844 | N 63% |
| 127 | 9.03 to 10.03 | 0.80 | 0.13 | 0.821 | N 54% |
| 128 | 9.36 to 10.83 | 0.92 | 0.14 | 0.805 | N 71% |
| 129 | 10.20 to 11.52 | 0.79 | 0.18 | 0.786 | N 72% |
| 130 | 11.01 to 11.78 | 0.55 | 0.19 | 0.762 | N 75% |
| 131 | 11.49 to 11.98 | 0.75 | 0.27 | 0.750 | N 84% |
| 132 | 11.84 to 12.29 | 0.69 | 0.25 | 0.740 | N 79% |
| 133 | 12.05 to 12.72 | 0.44 | 0.13 | 0.731 | N 77% |
| 134 | 12.42 to 12.93 | 0.66 | 0.18 | 0.716 | N 78% |
| 135 | 12.86 to 13.12 | 0.37 | 0.06 | 0.705 | V 56% |
| 136 | 13.04 to 13.44 | 0.47 | 0.03 | 0.697 | V 55% |
| 137 | 13.93 to 14.49 | 1.84 | 0.39 | 0.666 | N 90% |
| 138 | 14.08 to 14.88 | 1.61 | 0.27 | 0.652 | N 89% |
| 139 | 14.93 to 15.20 | 0.91 | 0.19 | 0.628 | N 83% |
| 140 | 15.65 to 16.43 | 1.07 | 0.12 | 0.591 | N 83% |
| 141 | 23.81 to 24.35 | 0.42 | 0.01 | 0.333 | N 77% |
| 142 | 24.06 to 24.49 | 0.45 | 0.01 | 0.323 | N 77% |
| 143 | 24.66 to 25.45 | 0.43 | 0.01 | 0.304 | N 77% |
| 144 | 25.05 to 25.68 | 0.43 | 0.01 | 0.294 | N 78% |

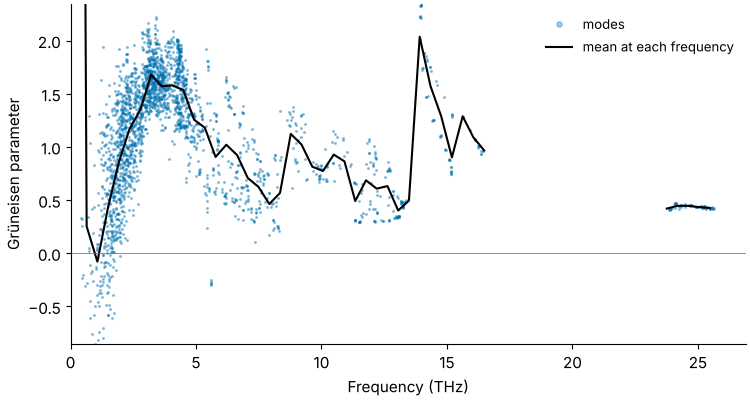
The volume Grüneisen parameters of 2,500 modes of S6 picked at random from the mesh, of which 23 lie outside the plot. A positive one softens as the crystal swells. Modes with a negative one hold 4.2% of the heat capacity at 300 K.

#### Expansion to first order

Warming at a fixed cell builds up a thermal pressure, positive in compression, whose slope with temperature is Σ c·γᵢ/V over the modes, where c is a mode's heat capacity. Letting the cell yield turns that into α = S·Σ c·γ/V. At 300 K, Cv = 2.7807 k per atom and V = 29.468 Å³ per atom, so Cv/V = 1.3028 MPa/K.

| Direction | γ, weighted by heat capacity | Thermal pressure's slope (MPa/K) | α (10⁻⁶/K) |
| --- | --- | --- | --- |
| xx | 0.539 | 0.702 | 0.85 |
| yy | 1.560 | 2.033 | 20.19 |
| zz | 1.386 | 1.806 | 14.25 |
| yz | −0.014 | −0.019 | −0.49 |
| xz | −0.001 | −0.002 | −0.14 |
| xy | −0.025 | −0.032 | −1.72 |

The first three add up to a volume coefficient of 35.3×10⁻⁶/K, and the shears are engineering strains. The tensor's principal values are 0.8, 14.2, 20.2×10⁻⁶/K. Zero-point motion alone swells the static cell by 0.39% in volume. The heat capacity at constant pressure adds T·V·α·C·α, which is 0.0432 k per atom at 300 K.

| T (K) | γ = αBV/Cv | α along a (10⁻⁶/K) | along b | along c | α volume | Volume over the static one (%) | Cp (J/(K mol of atoms)) |
| --- | --- | --- | --- | --- | --- | --- | --- |
| 30 | 1.105 | −3.00 | 6.03 | 4.24 | 7.28 | 0.392 | 5.277 |
| 40 | 1.179 | −3.03 | 9.17 | 5.90 | 12.04 | 0.402 | 8.190 |
| 50 | 1.220 | −2.67 | 11.64 | 7.24 | 16.21 | 0.416 | 10.657 |
| 75 | 1.256 | −1.62 | 15.31 | 9.65 | 23.35 | 0.466 | 14.933 |
| 100 | 1.259 | −0.90 | 17.12 | 11.16 | 27.38 | 0.530 | 17.495 |
| 125 | 1.255 | −0.41 | 18.14 | 12.12 | 29.85 | 0.602 | 19.168 |
| 150 | 1.249 | −0.06 | 18.78 | 12.77 | 31.49 | 0.679 | 20.343 |
| 200 | 1.238 | 0.40 | 19.52 | 13.55 | 33.47 | 0.842 | 21.879 |
| 250 | 1.229 | 0.68 | 19.94 | 13.98 | 34.59 | 1.012 | 22.832 |
| 300 | 1.223 | 0.85 | 20.19 | 14.25 | 35.29 | 1.187 | 23.479 |
| 350 | 1.218 | 0.97 | 20.35 | 14.43 | 35.75 | 1.365 | 23.945 |
| 400 | 1.214 | 1.06 | 20.46 | 14.56 | 36.08 | 1.544 | 24.298 |
| 450 | 1.211 | 1.12 | 20.54 | 14.65 | 36.31 | 1.725 | 24.575 |
| 500 | 1.209 | 1.16 | 20.60 | 14.72 | 36.48 | 1.907 | 24.801 |
| 600 | 1.206 | 1.22 | 20.68 | 14.81 | 36.71 | 2.273 | 25.154 |
| 700 | 1.204 | 1.26 | 20.73 | 14.87 | 36.86 | 2.641 | 25.426 |
| 800 | 1.202 | 1.28 | 20.76 | 14.91 | 36.96 | 3.010 | 25.653 |
| 900 | 1.201 | 1.30 | 20.79 | 14.94 | 37.03 | 3.380 | 25.852 |
| 1000 | 1.201 | 1.31 | 20.80 | 14.96 | 37.08 | 3.751 | 26.032 |

Under 30 K the mesh is too coarse for the few modes that count.

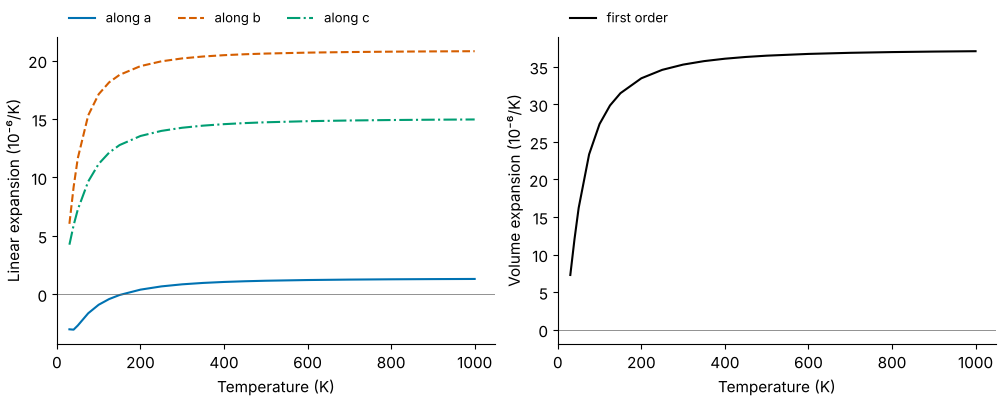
The coefficients of thermal expansion of S6, along the conventional cell's axes to first order (left) and of its volume (right).

#### The quasi-harmonic approximation over volume

At each of these volumes the cell's shape and the atoms were relaxed in the static potential, and the phonons were calculated again. Energies are in meV per atom, the static one being measured from the static minimum.

| Change (%) | Volume (Å³/atom) | Static energy | Static pressure (GPa) | Lowest mode (THz) | Mean (THz) | Phonons' free energy at 0 K | 300 K | 600 K | 900 K | In the fit |
| --- | --- | --- | --- | --- | --- | --- | --- | --- | --- | --- |
| −3.5 | 28.437 | 5.40 | 1.729 | 0.26 | 5.117 | 31.74 | −33.36 | −179.85 | −365.75 | no |
| −2.0 | 28.879 | 1.72 | 0.951 | 0.26 | 5.036 | 31.24 | −34.79 | −182.57 | −369.78 | no |
| −1.0 | 29.173 | 0.42 | 0.463 | 0.25 | 4.984 | 30.92 | −35.74 | −184.38 | −372.48 | no |
| 0.0 | 29.468 | 0.00 | 0.000 | 0.21 | 4.932 | 30.59 | −36.72 | −186.26 | −375.27 | no |
| 1.0 | 29.763 | 0.41 | −0.440 | 0.26i | 4.881 | 30.28 | −37.64 | −188.00 | −377.84 | no |
| 2.0 | 30.058 | 1.60 | −0.856 | 0.43i | 4.829 | 29.96 | −38.63 | −189.86 | −380.59 | no |
| 3.5 | 30.500 | 4.78 | −1.438 | 0.69i | 4.750 | 29.47 | −40.29 | −193.08 | −385.38 | no |
| 5.0 | 30.942 | 9.49 | −1.972 | 1.01i | 4.675 | 29.01 | −41.88 | −196.12 | −389.89 | no |
| 7.0 | 31.531 | 17.94 | −2.608 | 0.81i | 4.593 | 28.50 | −43.87 | −200.01 | −395.69 | no |
| 9.5 | 32.268 | 31.55 | −3.291 | 0.21 | 4.507 | 27.96 | −46.43 | −205.10 | −403.36 | no |

Modes that are imaginary or under 0.1 THz are left out of the sums, and take their entropy with them. So the fit uses the longest run of volumes round the static one in which a real lowest mode keeps a third of its frequency, the share that is left out changes by under 0.05%, the cell relaxed, and the results lie on smooth curves.

Fewer than five volumes remain, or the least free energy lies outside them even at 0 K, so this route gives no value.

#### Error bars

The first-order calculation was repeated with a supercell of 864 atoms, a mesh of 10×8×2 and strains of ±1.0%. Its lowest mode is 0.30 THz. At 300 K the two runs give the following.

| Run | α along a (10⁻⁶/K) | along b | along c | α volume | γ = αBV/Cv | Static B (GPa) | Cp (J/(K mol of atoms)) | Entropy (J/(K mol of atoms)) |
| --- | --- | --- | --- | --- | --- | --- | --- | --- |
| Main | 0.85 | 20.19 | 14.25 | 35.29 | 1.22 | 45.13 | 23.48 | 38.95 |
| Repeated | 2.17 | 19.10 | 14.55 | 35.82 | 1.24 | 45.14 | 23.47 | 38.95 |

| Value | Source | Arithmetic | Change |
| --- | --- | --- | --- |
| Volume expansion, first order (10⁻⁶/K) | supercell, mesh and strain | 35.82 − 35.29 | 0.53 |
| Grüneisen parameter, αBV/Cv | supercell, mesh and strain | 1.24 − 1.22 | 0.02 |
| Cp (J/(K mol of atoms)) | supercell, mesh and strain | 23.47 − 23.48 | −0.01 |
| Cp (J/(K mol of atoms)) | the expansion's bar | 2 × 0.53/35.29 × 0.36, which is Cp − Cv | 0.01 |
| Vibrational entropy (J/(K mol of atoms)) | supercell, mesh and strain | 38.95 − 38.95 | 0.00 |
| Static bulk modulus (GPa) | supercell, mesh and strain | 45.14 − 45.13 | 0.01 |

A value's bar is the root of the sum of the squares of its changes, and at least one in the last place that is printed.

### The polymorph's values

| At 300 K | Value | Error bar | The bar covers |
| --- | --- | --- | --- |
| Volume expansion, first order (10⁻⁶/K) | 35.3 | ±0.5 | supercell, mesh and strain |
| Grüneisen parameter, αBV/Cv | 1.22 | ±0.02 | supercell, mesh and strain |
| Cp (J/(K mol of atoms)) | 23.48 | ±0.01 | supercell, mesh and strain; the expansion's bar |
| Vibrational entropy (J/(K mol of atoms)) | 38.95 | ±0.01 | supercell, mesh and strain |
| Static bulk modulus (GPa) | 45.1 | ±0.1 | supercell, mesh and strain |
| Cp (J/(g K)) | 0.261 | ±0.001 | supercell, mesh and strain; the expansion's bar |
| Debye temperature of the hot limit, from the mean square frequency (K) | 419 | not calculated | nothing |

The linear expansion of S6 at 300 K, to first order and in 10⁻⁶/K, is:

| Run | Along a | Along b | Along c | Least principal value | Middle | Greatest |
| --- | --- | --- | --- | --- | --- | --- |
| Main | 0.9 | 20.2 | 14.3 | 0.8 | 14.2 | 20.2 |
| Repeated with other settings | 2.2 | 19.1 | 14.6 | 1.9 | 14.7 | 19.2 |

As a test, six supercells were drawn from the harmonic phonons' own distribution of displacements, with zero-point motion. This is the rms force that the harmonic constants miss in them, as a share of the whole, at the first of 100, 300 and 600 K where it passes 40%. The test's supercell is smaller than the phonons', and has harmonic constants of its own. A large share need not shift an element's mean frequency much.

| T (K) | All atoms of S6 | N | V | Se | Ba |
| --- | --- | --- | --- | --- | --- |
| 600 | 45% | 53% | 45% | 34% | 42% |

No bar covers anharmonicity beyond the quasi-harmonic level or the functional's error. For S6 the route over volume gave too little to compare with, so the expansion's bar lacks the two theories' difference, which may be its largest part. With the force constants interpolated between the supercell's own wave vectors, S6 has imaginary modes down to 0.35i THz, which are left out of any sum that meets them. At q = (0, 1/2, 0) in the conventional cell's reciprocal axes, interpolation gives 0.35i THz, and a supercell that holds that wave vector gives 0.35i THz. So the structure may distort when cold, and values that hang on the lowest modes are unsure. The potential has no spins, so magnetic order, its heat capacity and its coupling to the lattice are left out. In S6 45% of the rms force at 600 K isn't harmonic, so its values at that temperature and above are rough. No separate long-range electric term is added to the phonons, so the splitting of longitudinal from transverse optical modes is missing at Γ and rough near it. Values above room temperature assume that the phase survives.

## Thermal conductivity of the lattice of polymorph S6

The phonons here are calculated in the learned interatomic potential that was used for the structure search.

Phonons carry heat in two ways. Each mode travels as a particle until it is scattered, which gives κ = Σ c·v·v·τ/V from its heat capacity c, group velocity v and lifetime τ. Where branches lie closer together than their widths, heat also passes between them like a wave. That second part, the coherence, comes from the terms of the Green–Kubo formula that join two different branches at one wave vector, each weighted by a Lorentzian of their difference in frequency with the sum of their widths. It is negligible in simple crystals, but its share grows with temperature, and it can dominate in large or soft cells. Both need the modes' widths, and so the cubic part of the energy.

### Polymorph S6

The structure (48 atoms in the primitive cell) is at rest in the potential, and its harmonic constants come from a supercell of 1440 atoms.

#### How anharmonic it is

Six supercells were drawn at each temperature from the harmonic phonons' own distribution of displacements, with zero-point motion and without modes under 0.3 THz. The measure is the rms of the force that the harmonic constants miss, over the rms of the whole force. The test's supercell is smaller than the phonons', and has harmonic constants of its own. Perturbation theory is taken here to be rough where that passes 0.4.

| T (K) | All atoms | N | V | Se | Ba |
| --- | --- | --- | --- | --- | --- |
| 100 | 0.208 | 0.218 | 0.227 | 0.140 | 0.160 |
| 300 | 0.270 | 0.281 | 0.292 | 0.233 | 0.237 |
| 600 | 0.448 | 0.527 | 0.448 | 0.336 | 0.415 |

#### Third-order force constants

Each atom of the primitive cell was moved by ±0.03 Å along each axis, together with each atom within 6.71 Å of it, in a supercell of 240 atoms. That took 71,424 supercells. From the force F on a third atom, Φ = −[F(+,+) − F(+,−) − F(−,+) + F(−,−)]/(4h²), where h is the step. The constants were kept for the 44,976 ordered sets of three atoms, the first in the primitive cell, that all lie within that range of one another. They should not depend on the order of the three, and averaging over the orders changed them by 1.34%. They should also sum to zero over any one atom, since moving the whole crystal costs nothing. The cut-off breaks that rule slightly, and restoring it changed them by 1.21%.

#### Widths

A mode decays into two others, or merges with one, at a rate given by the golden rule, and its width is that rate over 2π. The sum runs over a mesh of 147 wave vectors, of which 74 are distinct, with tetrahedra for the conservation of energy. Natural isotopes add a width that doesn't depend on temperature. Widths here are full widths in THz, and a lifetime is τ = 1/(2π × width). These are the optical modes at Γ. The rule fails for a mode that is wider than its frequency, and overstates the isotopes' width in a flat branch. No separate long-range electric term is added to the phonons, so the splitting of longitudinal from transverse optical modes is missing at Γ and rough near it.

| Mode | THz | Width at 100 K | 300 K | 600 K | From isotopes | Lifetime at 300 K (ps) |
| --- | --- | --- | --- | --- | --- | --- |
| 4 | 0.51 | 0.0006 | 0.0020 | 0.0040 | 0.0000 | 79.9 |
| 5 | 0.51 | 0.0039 | 0.0123 | 0.0248 | 0.0000 | 12.9 |
| 6 | 0.56 | 0.0022 | 0.0072 | 0.0145 | 0.0000 | 22.1 |
| 7 | 0.57 | 0.0015 | 0.0048 | 0.0097 | 0.0000 | 33.2 |
| 8 | 0.82 | 0.0483 | 0.1538 | 0.3097 | 0.0000 | 1.03 |
| 9 | 0.92 | 0.0795 | 0.2494 | 0.5013 | 0.0000 | 0.638 |
| 10 | 0.94 | 0.0088 | 0.0283 | 0.0570 | 0.0000 | 5.63 |
| 11 | 1.04 | 0.0062 | 0.0199 | 0.0401 | 0.0000 | 8.00 |
| 12 | 1.05 | 0.0231 | 0.0717 | 0.1440 | 0.0000 | 2.22 |
| 13 | 1.09 | 0.0080 | 0.0261 | 0.0528 | 0.0000 | 6.08 |
| 14 | 1.17 | 0.0102 | 0.0341 | 0.0691 | 0.0001 | 4.65 |
| 15 | 1.20 | 0.0119 | 0.0390 | 0.0788 | 0.0000 | 4.08 |
| 16 | 1.25 | 0.0138 | 0.0459 | 0.0930 | 0.0001 | 3.46 |
| 17 | 1.32 | 0.0045 | 0.0149 | 0.0301 | 0.0001 | 10.6 |
| 18 | 1.36 | 0.0047 | 0.0152 | 0.0307 | 0.0001 | 10.4 |
| 19 | 1.39 | 0.0065 | 0.0216 | 0.0437 | 0.0001 | 7.33 |
| 20 | 1.48 | 0.0048 | 0.0159 | 0.0321 | 0.0001 | 9.96 |
| 21 | 1.50 | 0.0087 | 0.0291 | 0.0589 | 0.0002 | 5.44 |
| 22 | 1.51 | 0.0060 | 0.0203 | 0.0413 | 0.0001 | 7.79 |
| 23 | 1.57 | 0.0114 | 0.0379 | 0.0769 | 0.0002 | 4.18 |
| 24 | 1.60 | 0.0024 | 0.0079 | 0.0160 | 0.0001 | 19.9 |
| 25 | 1.62 | 0.0207 | 0.0674 | 0.1361 | 0.0002 | 2.35 |
| 26 | 1.68 | 0.0034 | 0.0113 | 0.0229 | 0.0002 | 13.8 |
| 27 | 1.73 | 0.0049 | 0.0166 | 0.0337 | 0.0002 | 9.45 |
| 28 | 1.75 | 0.0142 | 0.0486 | 0.0988 | 0.0002 | 3.26 |
| 29 | 1.81 | 0.0358 | 0.1143 | 0.2305 | 0.0002 | 1.39 |
| 30 | 1.81 | 0.0269 | 0.0853 | 0.1720 | 0.0002 | 1.86 |
| 31 | 1.84 | 0.0128 | 0.0428 | 0.0869 | 0.0002 | 3.70 |
| 32 | 1.90 | 0.0262 | 0.0848 | 0.1713 | 0.0003 | 1.87 |
| 33 | 1.91 | 0.0070 | 0.0233 | 0.0474 | 0.0003 | 6.73 |
| 34 | 1.92 | 0.0105 | 0.0349 | 0.0707 | 0.0006 | 4.48 |
| 35 | 1.97 | 0.0445 | 0.1392 | 0.2801 | 0.0004 | 1.14 |
| 36 | 2.03 | 0.0326 | 0.1006 | 0.2019 | 0.0003 | 1.58 |
| 37 | 2.05 | 0.0716 | 0.2189 | 0.4391 | 0.0003 | 0.726 |
| 38 | 2.08 | 0.0236 | 0.0739 | 0.1486 | 0.0004 | 2.14 |
| 39 | 2.12 | 0.0514 | 0.1607 | 0.3237 | 0.0004 | 0.988 |
| 40 | 2.19 | 0.0262 | 0.0840 | 0.1701 | 0.0003 | 1.89 |
| 41 | 2.21 | 0.0153 | 0.0517 | 0.1060 | 0.0007 | 3.03 |
| 42 | 2.28 | 0.0629 | 0.1984 | 0.4003 | 0.0004 | 0.801 |
| 43 | 2.32 | 0.0166 | 0.0534 | 0.1081 | 0.0004 | 2.96 |
| 44 | 2.34 | 0.0112 | 0.0365 | 0.0739 | 0.0006 | 4.30 |
| 45 | 2.42 | 0.0143 | 0.0473 | 0.0964 | 0.0005 | 3.33 |
| 46 | 2.43 | 0.0101 | 0.0331 | 0.0669 | 0.0006 | 4.73 |
| 47 | 2.46 | 0.0115 | 0.0385 | 0.0785 | 0.0003 | 4.10 |
| 48 | 2.48 | 0.0290 | 0.0908 | 0.1829 | 0.0003 | 1.75 |
| 49 | 2.56 | 0.0160 | 0.0511 | 0.1033 | 0.0006 | 3.08 |
| 50 | 2.59 | 0.0088 | 0.0301 | 0.0614 | 0.0005 | 5.20 |
| 51 | 2.61 | 0.0133 | 0.0437 | 0.0886 | 0.0004 | 3.61 |
| 52 | 2.64 | 0.0152 | 0.0482 | 0.0973 | 0.0006 | 3.26 |
| 53 | 2.66 | 0.0133 | 0.0433 | 0.0877 | 0.0005 | 3.63 |
| 54 | 2.67 | 0.0110 | 0.0350 | 0.0707 | 0.0004 | 4.49 |
| 55 | 2.73 | 0.0189 | 0.0598 | 0.1207 | 0.0012 | 2.61 |
| 56 | 2.76 | 0.0183 | 0.0577 | 0.1163 | 0.0020 | 2.67 |
| 57 | 2.80 | 0.0225 | 0.0711 | 0.1435 | 0.0012 | 2.20 |
| 58 | 2.84 | 0.0150 | 0.0492 | 0.0997 | 0.0014 | 3.14 |
| 59 | 2.90 | 0.0191 | 0.0591 | 0.1188 | 0.0015 | 2.63 |
| 60 | 2.93 | 0.0197 | 0.0686 | 0.1404 | 0.0013 | 2.28 |
| 61 | 2.95 | 0.0215 | 0.0673 | 0.1355 | 0.0024 | 2.28 |
| 62 | 2.97 | 0.0241 | 0.0724 | 0.1451 | 0.0015 | 2.15 |
| 63 | 3.02 | 0.0065 | 0.0210 | 0.0424 | 0.0033 | 6.57 |
| 64 | 3.03 | 0.0071 | 0.0228 | 0.0459 | 0.0055 | 5.62 |
| 65 | 3.04 | 0.0075 | 0.0240 | 0.0485 | 0.0041 | 5.67 |
| 66 | 3.05 | 0.0091 | 0.0292 | 0.0590 | 0.0062 | 4.50 |
| 67 | 3.07 | 0.0303 | 0.1012 | 0.2053 | 0.0031 | 1.53 |
| 68 | 3.09 | 0.0051 | 0.0167 | 0.0336 | 0.0052 | 7.29 |
| 69 | 3.13 | 0.0359 | 0.1227 | 0.2498 | 0.0026 | 1.27 |
| 70 | 3.15 | 0.0249 | 0.0797 | 0.1612 | 0.0025 | 1.94 |
| 71 | 3.19 | 0.0292 | 0.1007 | 0.2050 | 0.0023 | 1.55 |
| 72 | 3.23 | 0.0188 | 0.0586 | 0.1178 | 0.0041 | 2.54 |
| 73 | 3.28 | 0.0123 | 0.0381 | 0.0766 | 0.0048 | 3.72 |
| 74 | 3.30 | 0.0151 | 0.0468 | 0.0941 | 0.0066 | 2.98 |
| 75 | 3.35 | 0.0071 | 0.0214 | 0.0429 | 0.0093 | 5.17 |
| 76 | 3.36 | 0.0091 | 0.0281 | 0.0566 | 0.0068 | 4.55 |
| 77 | 3.38 | 0.0107 | 0.0327 | 0.0657 | 0.0054 | 4.18 |
| 78 | 3.43 | 0.0066 | 0.0200 | 0.0401 | 0.0082 | 5.65 |
| 79 | 3.46 | 0.0108 | 0.0325 | 0.0652 | 0.0117 | 3.60 |
| 80 | 3.49 | 0.0316 | 0.0980 | 0.1972 | 0.0016 | 1.60 |
| 81 | 3.56 | 0.0251 | 0.0771 | 0.1552 | 0.0025 | 2.00 |
| 82 | 3.57 | 0.0243 | 0.0764 | 0.1543 | 0.0027 | 2.01 |
| 83 | 3.72 | 0.0279 | 0.0872 | 0.1758 | 0.0049 | 1.73 |
| 84 | 3.74 | 0.0270 | 0.0846 | 0.1704 | 0.0050 | 1.78 |
| 85 | 3.84 | 0.0382 | 0.1184 | 0.2387 | 0.0038 | 1.30 |
| 86 | 4.04 | 0.0233 | 0.0709 | 0.1425 | 0.0050 | 2.10 |
| 87 | 4.15 | 0.0388 | 0.1264 | 0.2560 | 0.0047 | 1.21 |
| 88 | 4.15 | 0.0261 | 0.0849 | 0.1721 | 0.0042 | 1.79 |
| 89 | 4.16 | 0.0188 | 0.0608 | 0.1229 | 0.0181 | 2.02 |
| 90 | 4.16 | 0.0075 | 0.0223 | 0.0447 | 0.0074 | 5.35 |
| 91 | 4.22 | 0.0071 | 0.0206 | 0.0411 | 0.0131 | 4.72 |
| 92 | 4.22 | 0.0071 | 0.0207 | 0.0413 | 0.0103 | 5.14 |
| 93 | 4.24 | 0.0060 | 0.0172 | 0.0344 | 0.0214 | 4.12 |
| 94 | 4.25 | 0.0067 | 0.0192 | 0.0383 | 0.0184 | 4.24 |
| 95 | 4.27 | 0.0060 | 0.0173 | 0.0346 | 0.0194 | 4.33 |
| 96 | 4.29 | 0.0088 | 0.0266 | 0.0534 | 0.0194 | 3.46 |
| 97 | 4.30 | 0.0270 | 0.0862 | 0.1738 | 0.0077 | 1.70 |
| 98 | 4.32 | 0.0141 | 0.0442 | 0.0892 | 0.0119 | 2.84 |
| 99 | 4.34 | 0.0132 | 0.0390 | 0.0781 | 0.0083 | 3.36 |
| 100 | 4.37 | 0.0098 | 0.0305 | 0.0619 | 0.0159 | 3.43 |
| 101 | 4.38 | 0.0076 | 0.0223 | 0.0446 | 0.0162 | 4.14 |
| 102 | 4.40 | 0.0075 | 0.0220 | 0.0441 | 0.0129 | 4.56 |
| 103 | 4.43 | 0.0105 | 0.0312 | 0.0626 | 0.0127 | 3.63 |
| 104 | 4.48 | 0.0117 | 0.0337 | 0.0673 | 0.0106 | 3.59 |
| 105 | 4.54 | 0.0134 | 0.0604 | 0.1332 | 0.0206 | 1.96 |
| 106 | 4.63 | 0.0096 | 0.0282 | 0.0563 | 0.0158 | 3.62 |
| 107 | 4.76 | 0.0156 | 0.0461 | 0.0922 | 0.0026 | 3.27 |
| 108 | 4.96 | 0.0170 | 0.0495 | 0.0990 | 0.0433 | 1.72 |
| 109 | 5.00 | 0.0224 | 0.0658 | 0.1317 | 0.0067 | 2.19 |
| 110 | 5.19 | 0.0254 | 0.0805 | 0.1635 | 0.0189 | 1.60 |
| 111 | 5.39 | 0.0406 | 0.1364 | 0.2795 | 0.0021 | 1.15 |
| 112 | 5.63 | 0.0792 | 0.2448 | 0.4947 | 0.0000 | 0.650 |
| 113 | 5.85 | 0.0578 | 0.2310 | 0.4865 | 0.0057 | 0.672 |
| 114 | 6.02 | 0.0480 | 0.1483 | 0.2988 | 0.0026 | 1.05 |
| 115 | 6.09 | 0.2981 | 0.9663 | 1.9590 | 0.0003 | 0.165 |
| 116 | 6.15 | 0.0832 | 0.2541 | 0.5121 | 0.0009 | 0.624 |
| 117 | 6.28 | 0.0745 | 0.2342 | 0.4749 | 0.0018 | 0.675 |
| 118 | 6.56 | 0.1267 | 0.4047 | 0.8257 | 0.0006 | 0.393 |
| 119 | 6.72 | 0.3599 | 1.2657 | 2.6352 | 0.0031 | 0.125 |
| 120 | 6.83 | 0.1490 | 0.5088 | 1.0481 | 0.0003 | 0.313 |
| 121 | 6.86 | 0.0687 | 0.1964 | 0.3925 | 0.0009 | 0.807 |
| 122 | 7.24 | 0.0776 | 0.3148 | 0.6664 | 0.0002 | 0.505 |
| 123 | 7.87 | 0.1079 | 0.3556 | 0.7306 | 0.0000 | 0.448 |
| 124 | 8.42 | 0.1549 | 0.4329 | 0.8653 | 0.0000 | 0.368 |
| 125 | 8.92 | 0.0861 | 0.3111 | 0.6450 | 0.0007 | 0.511 |
| 126 | 9.08 | 0.0627 | 0.1898 | 0.3836 | 0.0003 | 0.838 |
| 127 | 9.91 | 0.0991 | 0.2835 | 0.5714 | 0.0015 | 0.559 |
| 128 | 10.45 | 0.1704 | 0.4983 | 1.0029 | 0.0007 | 0.319 |
| 129 | 11.29 | 0.1619 | 0.4696 | 0.9484 | 0.0004 | 0.339 |
| 130 | 11.63 | 0.1447 | 0.3698 | 0.7357 | 0.0008 | 0.429 |
| 131 | 11.95 | 0.0860 | 0.3143 | 0.6962 | 0.0007 | 0.505 |
| 132 | 12.03 | 0.1028 | 0.2902 | 0.5999 | 0.0024 | 0.544 |
| 133 | 12.24 | 0.1267 | 0.3356 | 0.6722 | 0.0020 | 0.471 |
| 134 | 12.86 | 0.3088 | 1.7641 | 4.7315 | 0.0003 | 0.0902 |
| 135 | 12.95 | 0.2744 | 0.8311 | 1.6800 | 0.0002 | 0.191 |
| 136 | 13.14 | 0.2773 | 0.8372 | 1.6888 | 0.0001 | 0.190 |
| 137 | 13.94 | 0.2902 | 0.6745 | 1.3085 | 0.0303 | 0.226 |
| 138 | 14.07 | 0.8833 | 2.3871 | 4.7563 | 0.0000 | 0.0667 |
| 139 | 15.14 | 0.4049 | 0.8917 | 1.7058 | 0.0086 | 0.177 |
| 140 | 16.43 | 0.6407 | 1.3975 | 2.6627 | 0.0000 | 0.114 |
| 141 | 24.38 | 0.0813 | 0.1109 | 0.1860 | 0.0045 | 1.38 |
| 142 | 24.50 | 0.1326 | 0.1774 | 0.2956 | 0.0000 | 0.897 |
| 143 | 24.67 | 0.6137 | 0.8130 | 1.3486 | 0.0037 | 0.195 |
| 144 | 25.70 | 0.1548 | 0.2060 | 0.3406 | 0.0000 | 0.773 |

Over the whole mesh at 300 K, with the branches numbered by frequency and the means weighted by heat capacity:

| Branch | Mean THz | Heat capacity (kJ/(m³ K)) | Mean speed (km/s) | Mean width (THz) | Particle conductivity (mW/(m K)) |
| --- | --- | --- | --- | --- | --- |
| 1 | 0.94 | 9.3 | 1.215 | 0.0476 | 114.9 |
| 2 | 1.01 | 9.7 | 1.057 | 0.0598 | 69.8 |
| 3 | 1.11 | 9.7 | 1.194 | 0.0505 | 48.5 |
| 4 | 1.18 | 9.7 | 1.104 | 0.0508 | 35.1 |
| 5 | 1.24 | 9.7 | 1.029 | 0.0547 | 30.5 |
| 6 | 1.30 | 9.7 | 0.983 | 0.0580 | 17.1 |
| 7 | 1.36 | 9.7 | 0.967 | 0.0533 | 23.0 |
| 8 | 1.40 | 9.7 | 1.023 | 0.0554 | 16.1 |
| 9 | 1.44 | 9.7 | 0.932 | 0.0523 | 15.9 |
| 10 | 1.48 | 9.7 | 0.942 | 0.0486 | 15.8 |
| 11 | 1.53 | 9.7 | 0.872 | 0.0501 | 16.0 |
| 12 | 1.57 | 9.7 | 0.906 | 0.0480 | 13.0 |
| 13 | 1.61 | 9.7 | 0.787 | 0.0478 | 8.5 |
| 14 | 1.64 | 9.7 | 0.732 | 0.0419 | 8.8 |
| 15 | 1.68 | 9.7 | 0.787 | 0.0406 | 10.3 |
| 16 | 1.71 | 9.7 | 0.748 | 0.0411 | 9.1 |
| 17 | 1.75 | 9.7 | 0.689 | 0.0364 | 8.5 |
| 18 | 1.77 | 9.7 | 0.694 | 0.0376 | 8.5 |
| 19 | 1.80 | 9.7 | 0.687 | 0.0361 | 8.9 |
| 20 | 1.84 | 9.7 | 0.607 | 0.0371 | 8.0 |
| 21 | 1.86 | 9.7 | 0.604 | 0.0344 | 7.8 |
| 22 | 1.89 | 9.7 | 0.693 | 0.0285 | 11.0 |
| 23 | 1.92 | 9.7 | 0.624 | 0.0345 | 8.6 |
| 24 | 1.95 | 9.7 | 0.674 | 0.0309 | 10.8 |
| 25 | 1.97 | 9.7 | 0.561 | 0.0294 | 7.4 |
| 26 | 2.00 | 9.7 | 0.533 | 0.0323 | 5.9 |
| 27 | 2.03 | 9.7 | 0.467 | 0.0312 | 4.7 |
| 28 | 2.06 | 9.7 | 0.570 | 0.0330 | 7.9 |
| 29 | 2.09 | 9.7 | 0.721 | 0.0326 | 13.5 |
| 30 | 2.12 | 9.7 | 0.620 | 0.0316 | 9.5 |
| 31 | 2.14 | 9.7 | 0.603 | 0.0317 | 8.5 |
| 32 | 2.17 | 9.7 | 0.626 | 0.0306 | 9.6 |
| 33 | 2.19 | 9.7 | 0.602 | 0.0317 | 9.8 |
| 34 | 2.22 | 9.7 | 0.578 | 0.0316 | 7.8 |
| 35 | 2.24 | 9.7 | 0.554 | 0.0333 | 6.9 |
| 36 | 2.27 | 9.7 | 0.583 | 0.0431 | 7.8 |
| 37 | 2.30 | 9.7 | 0.529 | 0.0387 | 6.7 |
| 38 | 2.34 | 9.6 | 0.513 | 0.0390 | 5.3 |
| 39 | 2.38 | 9.6 | 0.500 | 0.0471 | 4.6 |
| 40 | 2.41 | 9.6 | 0.519 | 0.0438 | 5.2 |
| 41 | 2.45 | 9.6 | 0.539 | 0.0587 | 5.1 |
| 42 | 2.48 | 9.6 | 0.575 | 0.0627 | 5.7 |
| 43 | 2.52 | 9.6 | 0.517 | 0.0855 | 4.0 |
| 44 | 2.56 | 9.6 | 0.665 | 0.0642 | 5.2 |
| 45 | 2.60 | 9.6 | 0.692 | 0.0669 | 5.6 |
| 46 | 2.64 | 9.6 | 0.707 | 0.0803 | 6.2 |
| 47 | 2.68 | 9.6 | 0.600 | 0.0741 | 3.6 |
| 48 | 2.72 | 9.6 | 0.646 | 0.0753 | 3.7 |
| 49 | 2.75 | 9.6 | 0.669 | 0.0812 | 4.5 |
| 50 | 2.78 | 9.6 | 0.576 | 0.0689 | 3.5 |
| 51 | 2.80 | 9.6 | 0.588 | 0.0709 | 3.6 |
| 52 | 2.83 | 9.6 | 0.598 | 0.0615 | 3.8 |
| 53 | 2.86 | 9.6 | 0.584 | 0.0621 | 3.8 |
| 54 | 2.90 | 9.6 | 0.563 | 0.0595 | 3.8 |
| 55 | 2.92 | 9.6 | 0.590 | 0.0650 | 3.6 |
| 56 | 2.95 | 9.6 | 0.537 | 0.0604 | 2.9 |
| 57 | 2.98 | 9.6 | 0.508 | 0.0563 | 2.8 |
| 58 | 3.00 | 9.6 | 0.535 | 0.0565 | 3.3 |
| 59 | 3.03 | 9.6 | 0.520 | 0.0599 | 3.3 |
| 60 | 3.05 | 9.6 | 0.420 | 0.0582 | 2.3 |
| 61 | 3.08 | 9.6 | 0.394 | 0.0546 | 1.9 |
| 62 | 3.10 | 9.6 | 0.402 | 0.0557 | 2.0 |
| 63 | 3.12 | 9.6 | 0.352 | 0.0498 | 1.6 |
| 64 | 3.15 | 9.6 | 0.313 | 0.0463 | 1.2 |
| 65 | 3.17 | 9.6 | 0.353 | 0.0516 | 1.5 |
| 66 | 3.20 | 9.6 | 0.260 | 0.0481 | 0.9 |
| 67 | 3.22 | 9.5 | 0.363 | 0.0490 | 2.0 |
| 68 | 3.25 | 9.5 | 0.329 | 0.0511 | 1.4 |
| 69 | 3.27 | 9.5 | 0.449 | 0.0481 | 3.5 |
| 70 | 3.30 | 9.5 | 0.431 | 0.0514 | 3.5 |
| 71 | 3.33 | 9.5 | 0.414 | 0.0566 | 2.4 |
| 72 | 3.36 | 9.5 | 0.360 | 0.0536 | 2.0 |
| 73 | 3.39 | 9.5 | 0.390 | 0.0533 | 2.1 |
| 74 | 3.42 | 9.5 | 0.360 | 0.0525 | 1.8 |
| 75 | 3.44 | 9.5 | 0.327 | 0.0501 | 1.7 |
| 76 | 3.48 | 9.5 | 0.418 | 0.0504 | 2.2 |
| 77 | 3.51 | 9.5 | 0.430 | 0.0553 | 2.0 |
| 78 | 3.54 | 9.5 | 0.535 | 0.0636 | 2.7 |
| 79 | 3.57 | 9.5 | 0.584 | 0.0755 | 3.0 |
| 80 | 3.61 | 9.5 | 0.527 | 0.0697 | 2.7 |
| 81 | 3.65 | 9.5 | 0.464 | 0.0782 | 2.0 |
| 82 | 3.69 | 9.5 | 0.425 | 0.0802 | 1.7 |
| 83 | 3.75 | 9.5 | 0.335 | 0.0900 | 0.7 |
| 84 | 3.80 | 9.5 | 0.358 | 0.1148 | 0.8 |
| 85 | 3.85 | 9.5 | 0.402 | 0.0979 | 1.2 |
| 86 | 3.92 | 9.4 | 0.399 | 0.0912 | 1.4 |
| 87 | 3.98 | 9.4 | 0.338 | 0.0782 | 1.1 |
| 88 | 4.09 | 9.4 | 0.350 | 0.0717 | 1.1 |
| 89 | 4.15 | 9.4 | 0.233 | 0.0830 | 0.5 |
| 90 | 4.19 | 9.4 | 0.289 | 0.0641 | 0.9 |
| 91 | 4.22 | 9.4 | 0.227 | 0.0694 | 0.6 |
| 92 | 4.24 | 9.4 | 0.246 | 0.0682 | 0.6 |
| 93 | 4.26 | 9.4 | 0.208 | 0.0629 | 0.5 |
| 94 | 4.28 | 9.4 | 0.238 | 0.0620 | 0.7 |
| 95 | 4.30 | 9.4 | 0.222 | 0.0628 | 0.5 |
| 96 | 4.32 | 9.4 | 0.195 | 0.0719 | 0.4 |
| 97 | 4.34 | 9.4 | 0.227 | 0.0686 | 0.5 |
| 98 | 4.37 | 9.4 | 0.247 | 0.0675 | 0.6 |
| 99 | 4.39 | 9.4 | 0.218 | 0.0720 | 0.5 |
| 100 | 4.43 | 9.4 | 0.315 | 0.0708 | 0.9 |
| 101 | 4.47 | 9.4 | 0.342 | 0.0788 | 1.0 |
| 102 | 4.52 | 9.3 | 0.361 | 0.0842 | 1.1 |
| 103 | 4.56 | 9.3 | 0.448 | 0.0805 | 1.7 |
| 104 | 4.61 | 9.3 | 0.436 | 0.0988 | 1.9 |
| 105 | 4.66 | 9.3 | 0.332 | 0.1179 | 1.0 |
| 106 | 4.74 | 9.3 | 0.514 | 0.1175 | 1.6 |
| 107 | 4.82 | 9.3 | 0.346 | 0.1156 | 0.6 |
| 108 | 4.93 | 9.3 | 0.334 | 0.1271 | 0.5 |
| 109 | 5.02 | 9.3 | 0.441 | 0.1238 | 1.0 |
| 110 | 5.18 | 9.2 | 0.346 | 0.1475 | 0.8 |
| 111 | 5.33 | 9.2 | 0.753 | 0.2268 | 1.5 |
| 112 | 5.50 | 9.2 | 0.328 | 0.1950 | 0.4 |
| 113 | 5.77 | 9.1 | 0.426 | 0.2369 | 0.6 |
| 114 | 5.91 | 9.1 | 0.496 | 0.2445 | 0.8 |
| 115 | 6.22 | 9.0 | 0.387 | 0.3074 | 0.3 |
| 116 | 6.41 | 8.9 | 0.601 | 0.2991 | 0.6 |
| 117 | 6.65 | 8.9 | 1.020 | 0.2961 | 2.5 |
| 118 | 6.76 | 8.9 | 0.731 | 0.3180 | 1.2 |
| 119 | 6.91 | 8.8 | 1.018 | 0.4518 | 2.9 |
| 120 | 7.07 | 8.8 | 0.773 | 0.4586 | 1.3 |
| 121 | 7.22 | 8.7 | 0.902 | 0.3213 | 1.5 |
| 122 | 7.47 | 8.7 | 0.787 | 0.3531 | 1.1 |
| 123 | 7.80 | 8.6 | 1.461 | 0.4005 | 2.9 |
| 124 | 8.11 | 8.5 | 1.194 | 0.5034 | 1.6 |
| 125 | 8.69 | 8.3 | 1.192 | 0.3346 | 2.4 |
| 126 | 9.02 | 8.2 | 1.526 | 0.4719 | 3.2 |
| 127 | 9.65 | 8.0 | 2.087 | 0.4936 | 5.1 |
| 128 | 10.19 | 7.9 | 2.025 | 0.4288 | 5.2 |
| 129 | 10.76 | 7.7 | 2.268 | 0.4524 | 5.4 |
| 130 | 11.45 | 7.4 | 1.885 | 0.4113 | 3.9 |
| 131 | 11.78 | 7.3 | 0.564 | 0.3377 | 0.5 |
| 132 | 12.08 | 7.2 | 1.251 | 0.3413 | 2.9 |
| 133 | 12.31 | 7.1 | 1.158 | 0.3934 | 1.8 |
| 134 | 12.73 | 7.0 | 0.877 | 0.6066 | 0.8 |
| 135 | 13.02 | 6.9 | 0.604 | 0.6354 | 0.5 |
| 136 | 13.25 | 6.8 | 0.583 | 0.5679 | 0.4 |
| 137 | 14.09 | 6.5 | 0.847 | 0.8657 | 0.5 |
| 138 | 14.46 | 6.4 | 1.396 | 2.6778 | 0.3 |
| 139 | 15.12 | 6.1 | 0.941 | 1.0957 | 0.4 |
| 140 | 16.12 | 5.8 | 1.130 | 1.6341 | 0.3 |
| 141 | 23.94 | 3.2 | 0.490 | 0.0694 | 1.4 |
| 142 | 24.28 | 3.2 | 0.547 | 0.0911 | 0.7 |
| 143 | 25.01 | 3.0 | 0.912 | 0.5231 | 0.4 |
| 144 | 25.40 | 2.9 | 0.700 | 0.4343 | 0.2 |

The heat capacity comes to 1.30 MJ/(m³ K), and the last column to 0.852 W/(m K). The mean mode moves at 0.63 km/s and has a width of 0.14 THz, against a mean spacing between branches of 25.68/144 = 0.18 THz. Weighted by the particle conductivity, the median speed is 1.42 km/s, the median lifetime 5.2 ps and the median mean free path 5.9 nm.

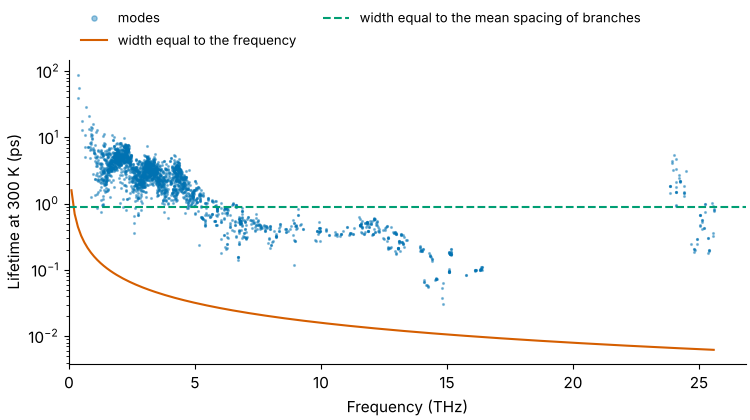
The lifetimes at 300 K of 2,500 modes of S6, picked at random from the mesh's distinct wave vectors. Modes below the dashed line overlap their neighbours, as do some above it where branches crowd. Below the solid line a mode would hardly oscillate, and none of those drawn lies there.

#### The conductivity

Conductivities are in W/(m K). x, y and z are the Cartesian axes in which the conventional cell's unit vectors are a = (1.000, 0.000, 0.000), b = (0.000, 1.000, 0.001), c = (0.000, 0.000, 1.000).

| T (K) | xx | yy | zz | yz | xz | xy | Mean as particles | Mean between branches | Mean in total | Width ÷ frequency, capped at 100%, mean by heat capacity |
| --- | --- | --- | --- | --- | --- | --- | --- | --- | --- | --- |
| 50 | 8.106 | 4.254 | 3.299 | −0.167 | −0.005 | −0.015 | 5.131 | 0.089 | 5.220 | 0.3% |
| 100 | 4.418 | 2.099 | 1.520 | −0.070 | −0.002 | −0.008 | 2.480 | 0.199 | 2.679 | 0.7% |
| 150 | 3.222 | 1.476 | 1.077 | −0.046 | −0.002 | −0.006 | 1.668 | 0.257 | 1.925 | 1.2% |
| 200 | 2.602 | 1.177 | 0.876 | −0.036 | −0.002 | −0.004 | 1.263 | 0.289 | 1.552 | 1.7% |
| 300 | 1.953 | 0.884 | 0.686 | −0.025 | −0.002 | −0.003 | 0.852 | 0.322 | 1.174 | 2.6% |
| 400 | 1.609 | 0.737 | 0.595 | −0.020 | −0.002 | −0.002 | 0.644 | 0.336 | 0.980 | 3.6% |
| 500 | 1.394 | 0.648 | 0.540 | −0.017 | −0.002 | −0.001 | 0.518 | 0.343 | 0.861 | 4.5% |
| 600 | 1.245 | 0.588 | 0.504 | −0.015 | −0.001 | −0.001 | 0.433 | 0.346 | 0.779 | 5.4% |
| 750 | 1.090 | 0.527 | 0.467 | −0.013 | −0.001 | −0.001 | 0.348 | 0.347 | 0.694 | 6.8% |
| 900 | 0.982 | 0.485 | 0.441 | −0.011 | −0.001 | −0.001 | 0.291 | 0.345 | 0.636 | 8.2% |

At 300 K the principal values are 0.683, 0.887 and 1.95, and the terms between branches give 27% of the mean. From 300 to 600 K the mean goes as T to the power −0.59, where particles with a classical heat capacity would give −1. The value at 50 K hangs on few modes, and is the least sure.

With the heat capacity C, the mean conductivity gives the diffusivity κ/C, which sets how fast a change of temperature spreads, and the effusivity √(κC), which sets how much heat a surface takes up.

| T (K) | κ (W/(m K)) | C (MJ/(m³ K)) | Diffusivity (mm²/s) | Effusivity (W √s/(m² K)) |
| --- | --- | --- | --- | --- |
| 100 | 2.68 | 0.981 | 2.73 | 1620 |
| 300 | 1.17 | 1.30 | 0.902 | 1240 |
| 600 | 0.779 | 1.37 | 0.567 | 1030 |

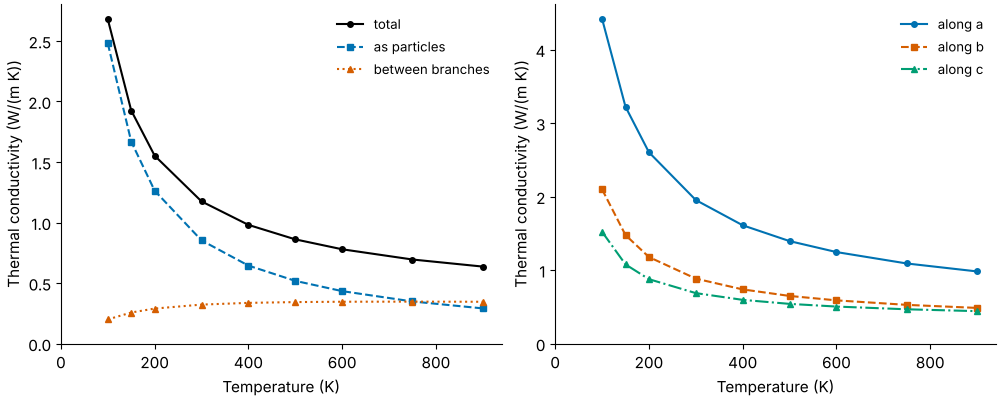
The lattice's thermal conductivity of S6, from the first run (on a mesh, with Lorentzian lines), as the mean over directions with its two parts (left), and in total along the conventional cell's axes (right).

#### Which phonons carry it

| Frequency (THz) | Particle conductivity at 300 K (mW/(m K)) |
| --- | --- |
| 0.00 to 1.28 | 358.6 |
| 1.28 to 2.57 | 307.8 |
| 2.57 to 3.85 | 107.8 |
| 3.85 to 5.14 | 21.9 |
| 5.14 to 6.42 | 5.1 |
| 6.42 to 7.71 | 10.7 |
| 7.71 to 8.99 | 8.7 |
| 8.99 to 10.28 | 10.4 |
| 10.28 to 11.56 | 8.2 |
| 11.56 to 12.85 | 7.5 |
| 12.85 to 14.13 | 1.3 |
| 14.13 to 15.42 | 1.1 |
| 15.42 to 16.70 | 0.3 |
| 16.70 to 17.99 | 0.0 |
| 17.99 to 19.27 | 0.0 |
| 19.27 to 20.56 | 0.0 |
| 20.56 to 21.84 | 0.0 |
| 21.84 to 23.13 | 0.0 |
| 23.13 to 24.41 | 2.1 |
| 24.41 to 25.70 | 0.6 |

| Mean free path up to (nm) | Share of the particle conductivity |
| --- | --- |
| 0.24 | 0.3% |
| 0.48 | 1.4% |
| 0.96 | 6.3% |
| 1.9 | 16.3% |
| 3.9 | 34.7% |
| 7.7 | 57.9% |
| 15 | 71.9% |
| 31 | 79.6% |
| 62 | 84.2% |
| 124 | 89.8% |
| 247 | 92.2% |
| 495 | 95.2% |

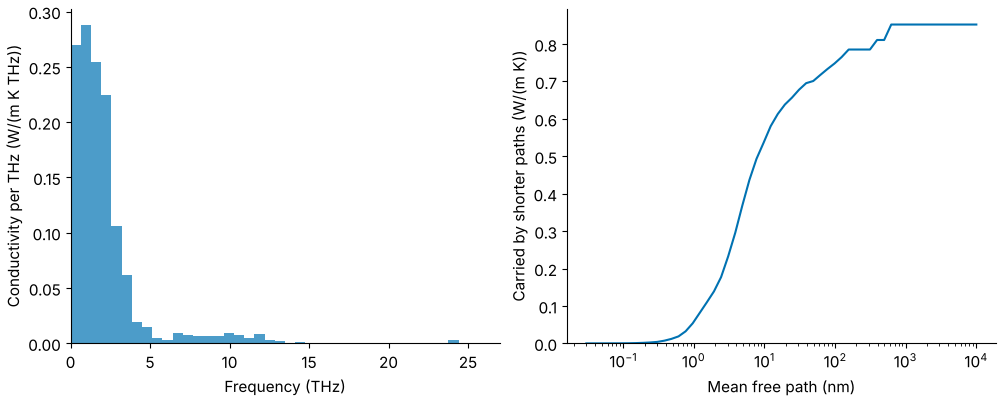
Which phonons of S6 carry the particle part of the conductivity at 300 K, by frequency (left) and accumulated over mean free path (right). Half of it comes from under 1.6 THz, and half from paths shorter than 5.9 nm.

Walls a distance L apart add a rate of about v/L to each mode. This is the mean conductivity with them, taking the terms between branches as unchanged, beside that of an isotopically pure crystal.

| T (K) | Large crystal | L = 10 nm | L = 30 nm | L = 100 nm | L = 1,000 nm | No isotopes |
| --- | --- | --- | --- | --- | --- | --- |
| 100 | 2.68 | 0.972 | 1.44 | 1.90 | 2.44 | 2.78 |
| 300 | 1.17 | 0.792 | 0.929 | 1.03 | 1.14 | 1.19 |
| 600 | 0.779 | 0.634 | 0.690 | 0.731 | 0.770 | 0.784 |

#### Convergence

At 300 K, as means over directions in W/(m K):

| Run | Wave vectors | Range of the constants (Å) | As particles | Between branches | Total |
| --- | --- | --- | --- | --- | --- |
| Main | 147 | 6.71 | 0.852 | 0.322 | 1.174 |
| Coarser mesh | 36 | 6.71 | 0.693 | 0.346 | 1.039 |
| Coarser mesh and shorter range | 36 | 5.50 | 0.716 | 0.345 | 1.061 |

The runs' differences give an error bar on the mean at 300 K. Where the finer mesh gives more, what a mesh misses is taken to go as its spacing.

| Source | Arithmetic | Change (W/(m K)) |
| --- | --- | --- |
| Mesh, carried on to an endless one | (1.174 − 1.039)/(∛(147/36) − 1) | 0.226 |
| Range of the constants | 1.061 − 1.039 | 0.022 |

The root of the sum of their squares is 0.227 W/(m K).

A finite mesh misses the longest sound waves, and relaxation times treat collisions that keep the crystal momentum as if they resisted the flow. Both tend to make the value too low, and leaving out four-phonon scattering and defects makes it too high.

### The polymorph's values

At 300 K the mean is 1.17 ± 0.23 W/(m K). That bar is the mean's alone, and covers the mesh and the range of the third-order constants, but those constants weren't tested against DFT for S6. It doesn't cover the harmonic supercell's size, four-phonon scattering, the shift of frequencies with temperature or defects, which may matter more.

At 300 K S6 conducts 1.95, 0.884 and 0.686 W/(m K) along its conventional axes a, b and c. Half of its particle part comes from mean free paths under 5.9 nm, and grains of 30 nm would bring the mean down to 0.929 W/(m K).

Along the cell's longest repeat S6 conducts 0.686 W/(m K) at 300 K on the main mesh, and 0.324 on the coarser one. The main mesh is fine along that line and coarse across it, which can overstate the sound waves that run that way. So that value and the anisotropy aren't converged. In S6 a coarser mesh changes the value at 300 K by −11%, so it isn't converged to better than that. With the force constants interpolated between the supercell's own wave vectors, S6 has imaginary modes down to 0.35i THz, which are left out of any sum that meets them. At q = (0, 1/2, 0) in the conventional cell's reciprocal axes, interpolation gives 0.35i THz, and a supercell that holds that wave vector gives 0.35i THz. So the structure may distort when cold, and values that hang on the lowest modes are unsure. The potential has no spins, so magnetic order, its heat capacity and its coupling to the lattice are left out. In S6 45% of the rms force at 600 K isn't harmonic, so its values at that temperature and above are rough. No separate long-range electric term is added to the phonons, so the splitting of longitudinal from transverse optical modes is missing at Γ and rough near it. The values are for a perfect crystal, and assume that the phase survives at each temperature.

## Inelastic neutron scattering of polymorph S6

The phonons here are calculated in the learned interatomic potential that was used for the structure search.

A neutron that creates a phonon loses that phonon's energy, so the scattering at each momentum transfer Q maps the spectrum. For one mode of angular frequency ω and eigenvector e, the strength is |Σ b·exp(−Q·U·Q/2)·(Q·e)/√m|²·(n + 1)·ħ/(2ω). Σ runs over the primitive cell's N atoms, b is the natural element's coherent scattering length in pymatgen's table, U the atom's mean square displacement, m its mass and n the mode's occupation. The dynamical matrix is taken at Q with the atoms' positions in its phases, so e already holds the phase factor through which the atoms interfere. S(Q, E) is the sum of the strengths in an energy bin, averaged over the directions of Q, and divided by N and by the bin's width. Modes under 0.1 THz are left out.

### Polymorph S6

The phonons are the learned potential's, from a supercell of 1440 atoms. In each of 40 shells of Q, 0.25 1/Å thick, 100 vectors were drawn at random. The table gives S(Q, E) in thousandths of fm² per meV and atom, averaged over ranges of Q in 1/Å. Empty rows are skipped. Below the optical modes the scattering comes from few of the vectors, and is the least sure. Warming fills the low modes, but its thermal factor also weakens every one-phonon line, so the warm spectrum can lie under the cold one at high energies.

| Energy (meV) | 20 K, Q 0 to 2 | 20 K, Q 2 to 4 | 20 K, Q 4 to 6 | 20 K, Q 6 to 8 | 20 K, Q 8 to 10 | 300 K, Q 2 to 10 |
| --- | --- | --- | --- | --- | --- | --- |
| 0.0 to 2.6 | 0.3 | 10.8 | 22.3 | 36.6 | 93.9 | 217.8 |
| 2.6 to 5.3 | 2.5 | 28.9 | 62.8 | 124.3 | 230.4 | 367.7 |
| 5.3 to 7.9 | 6.2 | 60.9 | 148.4 | 265.7 | 413.0 | 522.4 |
| 7.9 to 10.5 | 4.9 | 46.9 | 127.5 | 232.8 | 335.5 | 348.0 |
| 10.5 to 13.2 | 6.3 | 45.1 | 123.2 | 218.8 | 330.4 | 271.6 |
| 13.2 to 15.8 | 6.9 | 44.0 | 114.7 | 205.5 | 318.1 | 229.7 |
| 15.8 to 18.4 | 5.3 | 34.5 | 85.3 | 161.3 | 242.7 | 156.4 |
| 18.4 to 21.0 | 2.8 | 19.4 | 53.1 | 93.8 | 133.6 | 78.3 |
| 21.0 to 23.7 | 1.9 | 14.0 | 35.8 | 60.8 | 86.2 | 43.5 |
| 23.7 to 26.3 | 2.0 | 17.2 | 40.9 | 71.2 | 102.2 | 47.8 |
| 26.3 to 28.9 | 2.9 | 22.2 | 55.5 | 95.8 | 130.3 | 59.4 |
| 28.9 to 31.6 | 3.1 | 18.6 | 48.5 | 84.5 | 114.2 | 50.4 |
| 31.6 to 34.2 | 1.5 | 10.3 | 26.5 | 45.5 | 62.7 | 27.7 |
| 34.2 to 36.8 | 1.1 | 7.3 | 18.0 | 29.7 | 41.5 | 17.7 |
| 36.8 to 39.5 | 0.9 | 6.1 | 15.5 | 27.1 | 37.2 | 15.2 |
| 39.5 to 42.1 | 0.7 | 4.1 | 10.0 | 18.9 | 26.1 | 10.1 |
| 42.1 to 44.7 | 1.2 | 5.9 | 15.0 | 26.3 | 37.6 | 14.1 |
| 44.7 to 47.3 | 0.7 | 4.2 | 10.5 | 18.9 | 29.2 | 10.6 |
| 47.3 to 50.0 | 1.9 | 11.2 | 29.4 | 48.5 | 72.6 | 27.9 |
| 50.0 to 52.6 | 1.5 | 8.5 | 20.1 | 38.9 | 54.1 | 20.6 |
| 52.6 to 55.2 | 1.4 | 7.1 | 17.9 | 29.5 | 42.4 | 15.6 |
| 55.2 to 57.9 | 0.3 | 3.1 | 7.5 | 13.4 | 17.9 | 7.3 |
| 57.9 to 60.5 | 0.6 | 5.2 | 13.3 | 22.8 | 32.6 | 13.1 |
| 60.5 to 63.1 | 1.0 | 5.5 | 14.3 | 25.5 | 35.7 | 14.0 |
| 63.1 to 65.8 | 0.2 | 1.2 | 2.9 | 4.4 | 5.4 | 2.5 |
| 65.8 to 68.4 | 0.5 | 2.7 | 7.0 | 13.1 | 19.6 | 7.3 |
| 97.3 to 99.9 | 0.4 | 2.9 | 7.3 | 12.5 | 19.0 | 6.3 |
| 99.9 to 102.6 | 0.3 | 2.3 | 5.7 | 10.1 | 16.1 | 5.2 |
| 102.6 to 105.2 | 0.5 | 3.0 | 7.7 | 15.2 | 20.1 | 7.4 |
| 105.2 to 107.8 | 0.2 | 1.1 | 2.9 | 4.2 | 7.5 | 2.5 |

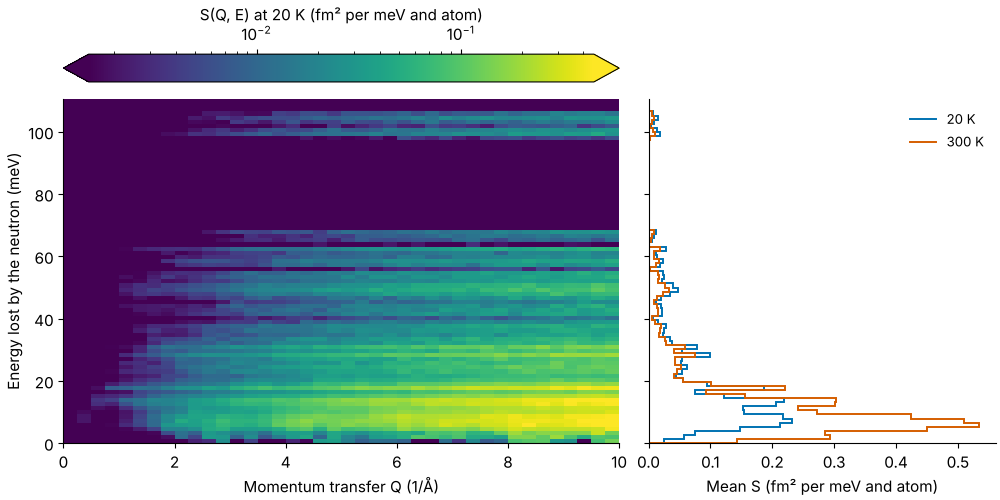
The coherent one-phonon scattering by a powder of S6 at 20 K (left, on a logarithmic scale), and its mean over Q from 2 to 10 1/Å at two temperatures (right). The speckle comes from sampling 100 vectors in each shell of Q.

These are the peaks of the mean spectrum at 20 K. A peak is a bin, 1.32 meV wide, that stands over three combined standard errors above the dip between it and any higher one. The search starts after the first bin that lies wholly above 0.1 THz, and at most the ten highest are listed.

| Energy (meV) | THz | S (fm² per meV and atom) | Standard error of S over ten batches of directions |
| --- | --- | --- | --- |
| 7.2 | 1.75 | 0.2314 | ±0.0028 |
| 13.8 | 3.34 | 0.2187 | ±0.0034 |
| 17.8 | 4.29 | 0.1865 | ±0.0053 |
| 24.3 | 5.88 | 0.0627 | ±0.0009 |
| 28.3 | 6.84 | 0.0985 | ±0.0017 |
| 30.9 | 7.47 | 0.0789 | ±0.0020 |
| 37.5 | 9.06 | 0.0281 | ±0.0010 |
| 49.3 | 11.92 | 0.0470 | ±0.0013 |
| 53.3 | 12.88 | 0.0248 | ±0.0007 |
| 62.5 | 15.10 | 0.0283 | ±0.0007 |

### Limits

As a test, six supercells were drawn from the harmonic phonons' own distribution of displacements, with zero-point motion. This is the rms force that the harmonic constants miss in them, as a share of the whole, at the first of 100, 300 and 600 K where it passes 40%. The test's supercell is smaller than the phonons', and has harmonic constants of its own. A large share need not shift an element's mean frequency much.

| T (K) | All atoms of S6 | N | V | Se | Ba |
| --- | --- | --- | --- | --- | --- |
| 600 | 45% | 53% | 45% | 34% | 42% |

The bars cover the sampling alone. Incoherent scattering, absorption, scattering by several phonons and the modes' widths are left out, as is which Q and E an instrument can reach. With the force constants interpolated between the supercell's own wave vectors, S6 has imaginary modes down to 0.35i THz, which are left out of any sum that meets them. At q = (0, 1/2, 0) in the conventional cell's reciprocal axes, interpolation gives 0.35i THz, and a supercell that holds that wave vector gives 0.35i THz. So the structure may distort when cold, and values that hang on the lowest modes are unsure. In S6 45% of the rms force at 600 K isn't harmonic, so its values at that temperature and above are rough. No separate long-range electric term is added to the phonons, so the splitting of longitudinal from transverse optical modes is missing at Γ and rough near it. The potential has no spins, and magnetic scattering is left out.

## Powder patterns and thermal motion of polymorph S6

DFT here is VASP in r²SCAN+rVV10.

The phonons here are calculated in the learned interatomic potential that was used for the structure search.

A powder pattern is how a laboratory would recognise the phase. The lines' places follow from the cell by Bragg's law, λ = 2d sin θ, and their strengths from the structure factor F = Σ f·exp(−2π² g·U·g)·exp(2πi g·r), summed over the atoms. Here g is the reciprocal vector of length 1/d, r an atom's place, U its tensor of mean square displacements, and f its scattering strength. For X-rays f starts at the atomic number and falls with sin θ/λ, and for neutrons it's a fixed length, which doesn't grow with the atomic number. Both come from standard tables for neutral, natural atoms. The wavelength is set to λ = 1.5406 Å (copper Kα₁) throughout.

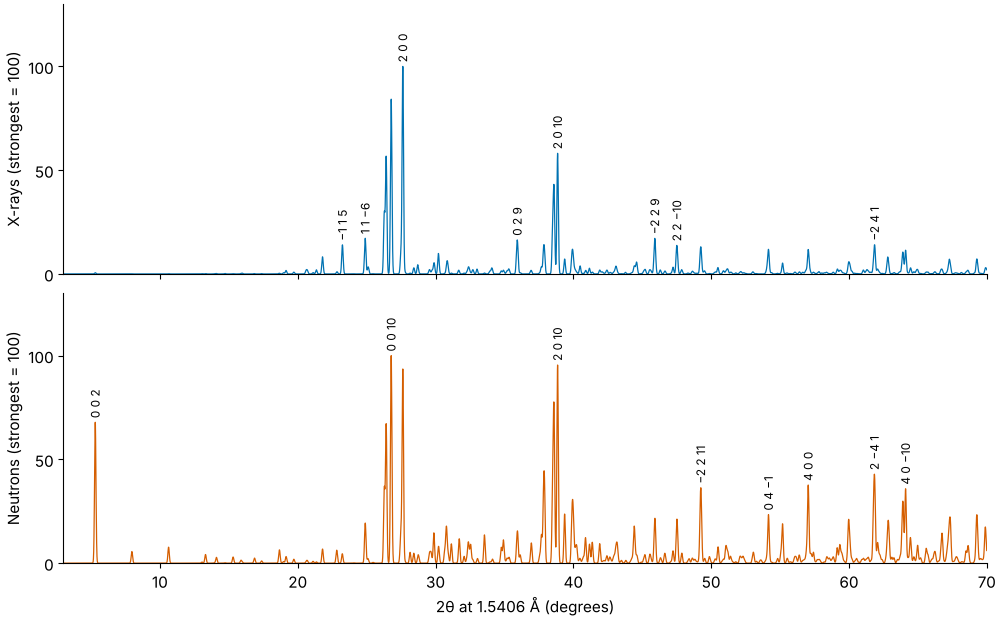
The calculated powder pattern of S6, for X-rays (top) and neutrons (bottom). Lines are given a full width of 0.12°, and some strong peaks are labelled, in the conventional cell of S6, by the reflection that adds the most at their top.

### Polymorph S6

DFT's static cell, in P1, has a = 6.449, b = 6.733 and c = 33.104 Å, with α = 90.1°, β = 90.0° and γ = 90.0°. The thermal strain comes from the learned potential's phonons in twelve strained cells. To first order it is the elastic compliance times Σ E·γ/V, where E is a mode's energy with its zero-point part, γ its Grüneisen tensor and V the volume. At 300 K that gives 0.06%, 0.65% and 0.48% along a, b and c. The cell then has a = 6.453, b = 6.777 and c = 33.262 Å, with α = 90.1°, β = 90.0° and γ = 90.0°, which is 1.2% larger in volume. The fractional coordinates are left as DFT's.

#### Thermal motion

An atom of mass m has U = Σ E·e·e*/(m·ω²), averaged over the mesh's wave vectors and summed over the branches, where E is a mode's energy with its zero-point part and e the atom's part of its eigenvector. These come from the learned potential's harmonic phonons, on a mesh of 12×12×2. A finite mesh misses a little of the longest waves' motion. At 300 K the distinct sites have the following, in Å², with B = 8π²U for the mean.

| Element and Wyckoff letter | x | y | z | Least U | Middle | Greatest | Mean U | B |
| --- | --- | --- | --- | --- | --- | --- | --- | --- |
| N a | 0.1870 | 0.9854 | 0.7063 | 0.0086 | 0.0134 | 0.0274 | 0.0165 | 1.30 |
| N a | 0.4844 | 0.3098 | 0.7363 | 0.0088 | 0.0107 | 0.0247 | 0.0148 | 1.16 |
| N a | 0.6870 | 0.9570 | 0.7035 | 0.0086 | 0.0135 | 0.0250 | 0.0157 | 1.24 |
| N a | 0.9846 | 0.6288 | 0.6752 | 0.0090 | 0.0111 | 0.0237 | 0.0146 | 1.15 |
| N a | 0.2117 | 0.7094 | 0.2556 | 0.0076 | 0.0129 | 0.0251 | 0.0152 | 1.20 |
| N a | 0.4367 | 0.9529 | 0.1944 | 0.0081 | 0.0146 | 0.0361 | 0.0196 | 1.55 |
| N a | 0.7126 | 0.7215 | 0.2539 | 0.0076 | 0.0129 | 0.0245 | 0.0150 | 1.18 |
| N a | 0.9371 | 0.4775 | 0.3151 | 0.0079 | 0.0144 | 0.0359 | 0.0194 | 1.53 |
| V a | 0.4481 | 0.0614 | 0.7284 | 0.0068 | 0.0080 | 0.0115 | 0.0088 | 0.69 |
| V a | 0.9482 | 0.8783 | 0.6818 | 0.0069 | 0.0079 | 0.0117 | 0.0088 | 0.70 |
| V a | 0.4565 | 0.8483 | 0.2417 | 0.0064 | 0.0085 | 0.0179 | 0.0109 | 0.86 |
| V a | 0.9565 | 0.5827 | 0.2678 | 0.0064 | 0.0082 | 0.0175 | 0.0107 | 0.85 |
| Se a | 0.4551 | 0.0391 | 0.5109 | 0.0094 | 0.0122 | 0.0160 | 0.0125 | 0.99 |
| Se a | 0.4520 | 0.8948 | 0.7995 | 0.0096 | 0.0105 | 0.0192 | 0.0131 | 1.03 |
| Se a | 0.9526 | 0.0354 | 0.6098 | 0.0096 | 0.0105 | 0.0190 | 0.0130 | 1.03 |
| Se a | 0.9549 | 0.8993 | 0.8977 | 0.0094 | 0.0125 | 0.0140 | 0.0120 | 0.95 |
| Se a | 0.9580 | 0.5336 | 0.4994 | 0.0092 | 0.0109 | 0.0135 | 0.0112 | 0.88 |
| Se a | 0.9605 | 0.4108 | 0.8093 | 0.0097 | 0.0117 | 0.0152 | 0.0122 | 0.96 |
| Se a | 0.4621 | 0.5224 | 0.6036 | 0.0097 | 0.0114 | 0.0152 | 0.0121 | 0.96 |
| Se a | 0.4569 | 0.3979 | 0.9114 | 0.0092 | 0.0103 | 0.0135 | 0.0110 | 0.87 |
| Se a | 0.4562 | 0.9026 | 0.0050 | 0.0091 | 0.0127 | 0.0138 | 0.0119 | 0.94 |
| Se a | 0.4521 | 0.0892 | 0.3033 | 0.0097 | 0.0141 | 0.0240 | 0.0159 | 1.26 |
| Se a | 0.9572 | 0.8873 | 0.0969 | 0.0091 | 0.0102 | 0.0137 | 0.0110 | 0.87 |
| Se a | 0.9549 | 0.0290 | 0.4025 | 0.0101 | 0.0119 | 0.0139 | 0.0120 | 0.95 |
| Se a | 0.9561 | 0.3942 | 0.0056 | 0.0092 | 0.0112 | 0.0127 | 0.0110 | 0.87 |
| Se a | 0.9521 | 0.3369 | 0.2078 | 0.0095 | 0.0144 | 0.0221 | 0.0153 | 1.21 |
| Se a | 0.4550 | 0.4087 | 0.1108 | 0.0101 | 0.0115 | 0.0130 | 0.0115 | 0.91 |
| Se a | 0.4580 | 0.5477 | 0.4113 | 0.0087 | 0.0100 | 0.0142 | 0.0110 | 0.87 |
| Ba a | 0.9553 | 0.0339 | 0.5054 | 0.0091 | 0.0119 | 0.0142 | 0.0118 | 0.93 |
| Ba a | 0.9540 | 0.8927 | 0.7919 | 0.0101 | 0.0118 | 0.0240 | 0.0153 | 1.21 |
| Ba a | 0.4548 | 0.0429 | 0.6200 | 0.0102 | 0.0115 | 0.0249 | 0.0155 | 1.23 |
| Ba a | 0.4580 | 0.5396 | 0.5073 | 0.0089 | 0.0093 | 0.0128 | 0.0103 | 0.82 |
| Ba a | 0.4561 | 0.4020 | 0.0092 | 0.0086 | 0.0105 | 0.0126 | 0.0106 | 0.83 |
| Ba a | 0.9134 | 0.3153 | 0.7169 | 0.0082 | 0.0113 | 0.0165 | 0.0120 | 0.95 |
| Ba a | 0.4584 | 0.3952 | 0.8129 | 0.0084 | 0.0094 | 0.0128 | 0.0102 | 0.81 |
| Ba a | 0.4125 | 0.6238 | 0.6952 | 0.0080 | 0.0115 | 0.0165 | 0.0120 | 0.95 |
| Ba a | 0.9599 | 0.5370 | 0.5984 | 0.0087 | 0.0094 | 0.0127 | 0.0102 | 0.81 |
| Ba a | 0.9569 | 0.3980 | 0.9062 | 0.0086 | 0.0104 | 0.0127 | 0.0106 | 0.83 |
| Ba a | 0.9561 | 0.8956 | 0.9999 | 0.0090 | 0.0104 | 0.0119 | 0.0104 | 0.82 |
| Ba a | 0.9520 | 0.0728 | 0.3024 | 0.0116 | 0.0133 | 0.0148 | 0.0133 | 1.05 |
| Ba a | 0.9744 | 0.8704 | 0.1925 | 0.0068 | 0.0127 | 0.0225 | 0.0140 | 1.11 |
| Ba a | 0.4583 | 0.9044 | 0.1115 | 0.0091 | 0.0112 | 0.0125 | 0.0109 | 0.86 |
| Ba a | 0.4551 | 0.0466 | 0.4107 | 0.0095 | 0.0115 | 0.0142 | 0.0117 | 0.93 |
| Ba a | 0.4552 | 0.8986 | 0.9048 | 0.0090 | 0.0117 | 0.0135 | 0.0114 | 0.90 |
| Ba a | 0.4740 | 0.5588 | 0.3170 | 0.0067 | 0.0128 | 0.0221 | 0.0139 | 1.10 |
| Ba a | 0.4521 | 0.3575 | 0.2091 | 0.0116 | 0.0127 | 0.0148 | 0.0130 | 1.03 |
| Ba a | 0.9553 | 0.3864 | 0.1032 | 0.0094 | 0.0116 | 0.0118 | 0.0109 | 0.86 |
| Ba a | 0.9590 | 0.5317 | 0.3979 | 0.0090 | 0.0109 | 0.0115 | 0.0105 | 0.83 |

| T (K) | Mean U of N | Mean U of V | Mean U of Se | Mean U of Ba |
| --- | --- | --- | --- | --- |
| 0 | 0.0046 | 0.0018 | 0.0022 | 0.0016 |
| 100 | 0.0072 | 0.0038 | 0.0045 | 0.0042 |
| 200 | 0.0116 | 0.0067 | 0.0083 | 0.0080 |
| 300 | 0.0163 | 0.0098 | 0.0123 | 0.0119 |
| 400 | 0.0213 | 0.0129 | 0.0163 | 0.0158 |
| 600 | 0.0313 | 0.0193 | 0.0244 | 0.0237 |
| 900 | 0.0466 | 0.0288 | 0.0365 | 0.0355 |

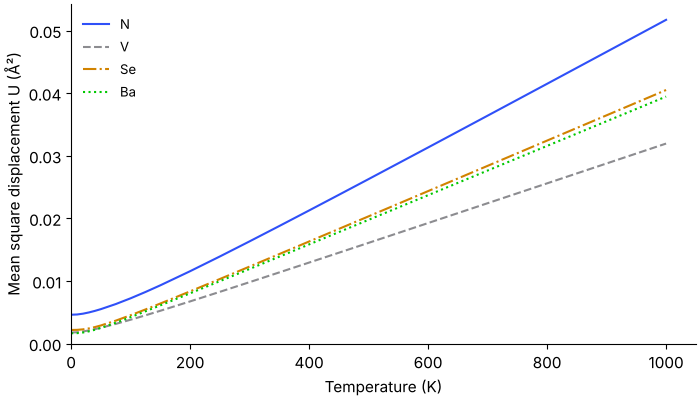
The harmonic mean square displacement along one direction in S6, averaged over directions and over each element's atoms. What remains at 0 K is zero-point motion.

#### The strongest X-ray line, worked through

For 2 0 0, d = 3.2264 Å, so 2θ = 27.63° and sin θ/λ = 0.1550 per Å. Each element's sum is over its atoms in the calculated cell of 48, and holds their phases and thermal factors.

| Element | f (electrons) | Sum, real part | Imaginary part |
| --- | --- | --- | --- |
| N | 5.30 | 0.090 | 0.576 |
| V | 18.49 | 3.219 | −2.199 |
| Se | 28.94 | 13.331 | −8.260 |
| Ba | 47.52 | 16.070 | −10.573 |

Adding f times each sum gives |F| = 1438.7 electrons. The line's strength is |F|² times the number of equivalent reflections, 2, times the Lorentz and polarisation factor (1 + cos²2θ)/(sin²θ·cos θ) = 32.2. Neutrons have the same form without the factor 1 + cos²2θ.

#### Lines

From 2θ = 3.1° to 70°, 369 distinct reflections reach 1% of the strongest for X-rays or for neutrons. These are the 150 strongest. Reflections that overlap are listed apart.

| h k l | d (Å) | 2θ (°) | Equivalents | X-ray F (electrons) | X-ray strength (strongest = 100) | Neutron F (fm) | Neutron strength (strongest = 100) |
| --- | --- | --- | --- | --- | --- | --- | --- |
| 0 0 2 | 16.6312 | 5.31 | 2 | 20.9 | 0.6 | 36.9 | 71.7 |
| 0 0 3 | 11.0874 | 7.97 | 2 | 9.9 | 0.1 | 15.9 | 5.9 |
| 0 0 4 | 8.3156 | 10.63 | 2 | 19.5 | 0.1 | 24.8 | 8.1 |
| 0 1 −5 | 4.7518 | 18.66 | 2 | 29.5 | 0.1 | 28.7 | 3.6 |
| 0 1 5 | 4.7431 | 18.69 | 2 | 9.0 | 0.0 | 26.4 | 3.0 |
| 0 1 −7 | 3.8940 | 22.82 | 2 | 65.5 | 0.3 | 40.0 | 4.7 |
| 1 −1 5 | 3.8267 | 23.23 | 2 | 216.4 | 3.3 | 18.8 | 1.0 |
| 1 1 −5 | 3.8258 | 23.23 | 2 | 208.8 | 3.0 | 22.1 | 1.4 |
| −1 1 5 | 3.8228 | 23.25 | 2 | 243.1 | 4.1 | 16.1 | 0.7 |
| 1 1 5 | 3.8206 | 23.26 | 2 | 244.3 | 4.1 | 14.7 | 0.6 |
| 1 −1 6 | 3.5756 | 24.88 | 2 | 293.7 | 5.2 | 46.6 | 5.4 |
| 1 1 −6 | 3.5750 | 24.89 | 2 | 302.7 | 5.5 | 44.6 | 5.0 |
| −1 1 6 | 3.5718 | 24.91 | 2 | 247.8 | 3.7 | 46.7 | 5.4 |
| 1 1 6 | 3.5699 | 24.92 | 2 | 249.8 | 3.7 | 47.9 | 5.7 |
| 0 2 0 | 3.3885 | 26.28 | 2 | 731.0 | 28.7 | 128.5 | 37.1 |
| 0 2 −1 | 3.3717 | 26.41 | 2 | 704.4 | 26.4 | 105.7 | 24.9 |
| 0 2 1 | 3.3705 | 26.42 | 2 | 754.4 | 30.2 | 143.2 | 45.6 |
| 0 0 10 | 3.3262 | 26.78 | 2 | 1244.0 | 79.9 | 214.8 | 100.0 |
| 0 2 −2 | 3.3215 | 26.82 | 2 | 198.2 | 2.0 | 37.9 | 3.1 |
| 0 2 2 | 3.3191 | 26.84 | 2 | 282.9 | 4.1 | 42.3 | 3.9 |
| 0 1 −9 | 3.2472 | 27.45 | 2 | 123.2 | 0.7 | 48.9 | 5.0 |
| 0 2 −3 | 3.2422 | 27.49 | 2 | 247.0 | 3.0 | 29.9 | 1.8 |
| 0 1 9 | 3.2422 | 27.49 | 2 | 290.9 | 4.1 | 38.8 | 3.1 |
| 0 2 3 | 3.2389 | 27.52 | 2 | 235.4 | 2.7 | 60.4 | 7.5 |
| 2 0 0 | 3.2264 | 27.63 | 2 | 1438.7 | 100.0 | 218.9 | 97.9 |
| 2 0 −2 | 3.1675 | 28.15 | 2 | 55.6 | 0.1 | 40.4 | 3.2 |
| 0 2 4 | 3.1360 | 28.44 | 2 | 211.1 | 2.0 | 40.3 | 3.1 |
| 0 2 5 | 3.0172 | 29.58 | 2 | 163.8 | 1.1 | 45.9 | 3.8 |
| 2 0 −4 | 3.0082 | 29.67 | 2 | 52.3 | 0.1 | 40.1 | 2.9 |
| 0 1 −10 | 2.9881 | 29.88 | 2 | 208.8 | 1.8 | 77.3 | 10.5 |
| 1 0 −10 | 2.9569 | 30.20 | 2 | 332.2 | 4.4 | 41.5 | 3.0 |
| 1 0 10 | 2.9562 | 30.21 | 2 | 330.4 | 4.4 | 41.5 | 3.0 |
| 2 −1 0 | 2.9138 | 30.66 | 2 | 53.9 | 0.1 | 42.5 | 3.0 |
| 2 1 0 | 2.9124 | 30.67 | 2 | 44.9 | 0.1 | 42.4 | 3.0 |
| 2 −1 1 | 2.9028 | 30.78 | 2 | 53.2 | 0.1 | 50.7 | 4.3 |
| 2 1 −1 | 2.9016 | 30.79 | 2 | 24.3 | 0.0 | 46.1 | 3.5 |
| 0 2 6 | 2.8889 | 30.93 | 2 | 136.4 | 0.7 | 44.5 | 3.3 |
| −2 1 2 | 2.8698 | 31.14 | 2 | 55.1 | 0.1 | 46.8 | 3.6 |
| 2 1 2 | 2.8683 | 31.16 | 2 | 65.4 | 0.2 | 49.1 | 3.9 |
| 2 −1 3 | 2.8185 | 31.72 | 2 | 33.2 | 0.0 | 56.3 | 5.0 |
| 2 1 −3 | 2.8176 | 31.73 | 2 | 1.3 | 0.0 | 50.4 | 4.0 |
| 0 1 −11 | 2.7633 | 32.37 | 2 | 238.1 | 2.0 | 76.4 | 8.9 |
| −2 1 4 | 2.7494 | 32.54 | 2 | 60.9 | 0.1 | 51.6 | 4.0 |
| 2 1 4 | 2.7478 | 32.56 | 2 | 66.6 | 0.2 | 53.9 | 4.4 |
| 2 0 −7 | 2.6696 | 33.54 | 2 | 53.3 | 0.1 | 52.6 | 3.9 |
| 2 0 7 | 2.6689 | 33.55 | 2 | 95.8 | 0.3 | 52.7 | 3.9 |
| −2 1 6 | 2.5786 | 34.76 | 2 | 144.7 | 0.6 | 54.6 | 4.0 |
| 2 1 6 | 2.5772 | 34.78 | 2 | 135.0 | 0.5 | 52.6 | 3.7 |
| 0 1 −12 | 2.5672 | 34.92 | 2 | 236.7 | 1.6 | 92.5 | 11.3 |
| 0 2 −9 | 2.4999 | 35.89 | 2 | 600.8 | 9.9 | 76.8 | 7.4 |
| 0 2 9 | 2.4954 | 35.96 | 2 | 622.4 | 10.6 | 100.4 | 12.6 |
| 2 0 −9 | 2.4308 | 36.95 | 2 | 56.9 | 0.1 | 63.0 | 4.7 |
| 2 0 9 | 2.4302 | 36.96 | 2 | 85.8 | 0.2 | 62.9 | 4.7 |
| −2 1 8 | 2.3855 | 37.68 | 2 | 199.9 | 1.0 | 73.6 | 6.2 |
| 2 1 8 | 2.3843 | 37.70 | 2 | 186.0 | 0.9 | 68.9 | 5.4 |
| 0 2 −10 | 2.3759 | 37.84 | 2 | 626.5 | 9.6 | 150.7 | 25.8 |
| 0 2 10 | 2.3716 | 37.91 | 2 | 585.8 | 8.4 | 169.2 | 32.4 |
| 2 −2 0 | 2.3373 | 38.48 | 2 | 659.0 | 10.2 | 128.0 | 18.1 |
| 2 2 0 | 2.3359 | 38.51 | 2 | 647.2 | 9.9 | 126.1 | 17.5 |
| 2 −2 1 | 2.3318 | 38.58 | 2 | 644.0 | 9.7 | 168.6 | 31.2 |
| −2 2 1 | 2.3314 | 38.59 | 2 | 639.2 | 9.6 | 72.5 | 5.8 |
| 2 2 −1 | 2.3304 | 38.60 | 2 | 658.1 | 10.1 | 170.0 | 31.7 |
| 2 2 1 | 2.3299 | 38.61 | 2 | 645.8 | 9.8 | 74.2 | 6.0 |
| 2 0 −10 | 2.3162 | 38.85 | 2 | 1093.8 | 27.6 | 209.1 | 47.4 |
| 2 0 10 | 2.3156 | 38.86 | 2 | 1097.3 | 27.8 | 209.6 | 47.6 |
| −2 1 9 | 2.2876 | 39.36 | 2 | 246.3 | 1.4 | 61.6 | 4.0 |
| 2 −2 3 | 2.2876 | 39.36 | 2 | 224.9 | 1.1 | 84.3 | 7.5 |
| 2 2 −3 | 2.2864 | 39.38 | 2 | 250.4 | 1.4 | 85.5 | 7.7 |
| 2 1 9 | 2.2864 | 39.38 | 2 | 276.9 | 1.7 | 67.6 | 4.8 |
| 0 2 −11 | 2.2582 | 39.89 | 2 | 575.9 | 7.2 | 127.6 | 16.8 |
| 0 2 11 | 2.2541 | 39.97 | 2 | 604.6 | 7.9 | 133.6 | 18.4 |
| 2 −2 4 | 2.2508 | 40.03 | 2 | 170.7 | 0.6 | 61.2 | 3.9 |
| 2 2 −4 | 2.2497 | 40.05 | 2 | 130.3 | 0.4 | 58.2 | 3.5 |
| 0 1 −14 | 2.2434 | 40.16 | 2 | 183.1 | 0.7 | 69.4 | 4.9 |
| 0 3 −2 | 2.2390 | 40.25 | 2 | 129.4 | 0.4 | 74.8 | 5.7 |
| 2 −2 5 | 2.2059 | 40.88 | 2 | 140.0 | 0.4 | 59.4 | 3.5 |
| 2 2 −5 | 2.2050 | 40.89 | 2 | 176.9 | 0.6 | 64.3 | 4.1 |
| −2 1 10 | 2.1912 | 41.16 | 2 | 234.9 | 1.1 | 69.4 | 4.7 |
| 2 1 10 | 2.1901 | 41.19 | 2 | 193.4 | 0.8 | 64.1 | 4.0 |
| 0 3 −4 | 2.1810 | 41.36 | 2 | 165.4 | 0.5 | 93.8 | 8.5 |
| 0 3 4 | 2.1790 | 41.40 | 2 | 143.4 | 0.4 | 52.7 | 2.7 |
| 2 −2 6 | 2.1546 | 41.90 | 2 | 209.8 | 0.9 | 72.3 | 5.0 |
| 2 2 −6 | 2.1537 | 41.91 | 2 | 172.2 | 0.6 | 66.2 | 4.1 |
| 0 3 −6 | 2.0933 | 43.18 | 2 | 139.7 | 0.4 | 80.2 | 5.8 |
| 2 −2 8 | 2.0384 | 44.41 | 2 | 296.6 | 1.5 | 82.4 | 5.8 |
| 2 2 −8 | 2.0378 | 44.42 | 2 | 257.6 | 1.1 | 77.6 | 5.2 |
| 2 −2 9 | 1.9764 | 45.88 | 2 | 550.4 | 4.8 | 80.6 | 5.2 |
| 2 2 −9 | 1.9759 | 45.89 | 2 | 568.1 | 5.1 | 82.1 | 5.4 |
| −2 2 9 | 1.9745 | 45.93 | 2 | 566.0 | 5.1 | 99.6 | 8.0 |
| 2 2 9 | 1.9733 | 45.95 | 2 | 567.5 | 5.1 | 99.6 | 8.0 |
| 2 −2 10 | 1.9134 | 47.48 | 2 | 560.9 | 4.6 | 83.2 | 5.3 |
| 2 2 −10 | 1.9129 | 47.49 | 2 | 542.7 | 4.3 | 81.7 | 5.1 |
| −2 2 10 | 1.9114 | 47.53 | 2 | 501.7 | 3.7 | 97.8 | 7.3 |
| 2 2 10 | 1.9103 | 47.56 | 2 | 501.5 | 3.7 | 94.2 | 6.7 |
| 2 −2 11 | 1.8502 | 49.21 | 2 | 505.3 | 3.5 | 119.8 | 10.3 |
| 2 2 −11 | 1.8499 | 49.22 | 2 | 519.3 | 3.7 | 120.7 | 10.5 |
| −2 2 11 | 1.8483 | 49.26 | 2 | 547.4 | 4.1 | 129.9 | 12.1 |
| 2 2 11 | 1.8473 | 49.29 | 2 | 547.7 | 4.1 | 133.1 | 12.7 |
| 2 −2 12 | 1.7878 | 51.04 | 2 | 185.4 | 0.4 | 66.3 | 3.0 |
| 2 2 −12 | 1.7875 | 51.05 | 2 | 165.7 | 0.3 | 68.7 | 3.2 |
| 0 4 −1 | 1.6922 | 54.16 | 2 | 566.6 | 3.5 | 140.7 | 12.1 |
| 0 4 1 | 1.6919 | 54.17 | 2 | 723.2 | 5.7 | 125.4 | 9.6 |
| 0 0 20 | 1.6631 | 55.18 | 2 | 678.1 | 4.8 | 175.0 | 18.2 |
| 4 0 0 | 1.6132 | 57.04 | 2 | 1061.6 | 10.9 | 259.3 | 38.0 |
| 2 0 18 | 1.6033 | 57.43 | 2 | 204.3 | 0.4 | 71.2 | 2.8 |
| 2 1 −18 | 1.5610 | 59.14 | 2 | 255.5 | 0.6 | 77.1 | 3.2 |
| 2 −1 18 | 1.5609 | 59.14 | 2 | 272.2 | 0.7 | 76.0 | 3.1 |
| 0 2 −19 | 1.5565 | 59.33 | 2 | 308.4 | 0.8 | 116.6 | 7.2 |
| 0 4 −9 | 1.5412 | 59.97 | 2 | 720.4 | 4.5 | 182.9 | 17.5 |
| 0 4 9 | 1.5391 | 60.07 | 2 | 539.7 | 2.5 | 96.0 | 4.8 |
| 2 −3 13 | 1.5007 | 61.77 | 2 | 67.2 | 0.0 | 75.8 | 2.9 |
| 2 −4 0 | 1.5004 | 61.78 | 2 | 381.0 | 1.2 | 87.0 | 3.8 |
| 2 3 −13 | 1.5003 | 61.78 | 2 | 108.3 | 0.1 | 79.8 | 3.2 |
| 2 4 0 | 1.4996 | 61.82 | 2 | 379.2 | 1.2 | 90.0 | 4.0 |
| 2 −4 1 | 1.4990 | 61.85 | 2 | 518.7 | 2.2 | 134.2 | 9.0 |
| −2 4 1 | 1.4988 | 61.86 | 2 | 680.2 | 3.7 | 128.5 | 8.2 |
| 2 4 −1 | 1.4982 | 61.88 | 2 | 526.1 | 2.2 | 133.3 | 8.9 |
| 2 4 1 | 1.4980 | 61.89 | 2 | 682.1 | 3.8 | 127.6 | 8.1 |
| 0 2 −20 | 1.4941 | 62.07 | 2 | 387.1 | 1.2 | 106.0 | 5.6 |
| 0 2 20 | 1.4919 | 62.17 | 2 | 326.6 | 0.9 | 78.0 | 3.0 |
| 2 0 −20 | 1.4784 | 62.80 | 2 | 609.6 | 2.9 | 108.4 | 5.7 |
| 2 0 20 | 1.4781 | 62.82 | 2 | 610.6 | 2.9 | 108.4 | 5.7 |
| 0 4 11 | 1.4769 | 62.87 | 2 | 541.5 | 2.3 | 153.8 | 11.5 |
| 4 −2 0 | 1.4569 | 63.84 | 2 | 525.3 | 2.1 | 116.4 | 6.5 |
| 4 2 0 | 1.4562 | 63.87 | 2 | 509.9 | 2.0 | 119.7 | 6.8 |
| 4 −2 1 | 1.4555 | 63.91 | 2 | 461.9 | 1.6 | 92.4 | 4.1 |
| −4 2 1 | 1.4555 | 63.91 | 2 | 533.8 | 2.1 | 137.9 | 9.1 |
| 4 2 −1 | 1.4549 | 63.94 | 2 | 480.9 | 1.7 | 88.5 | 3.7 |
| 4 2 1 | 1.4548 | 63.94 | 2 | 540.7 | 2.2 | 134.8 | 8.6 |
| 4 0 −10 | 1.4516 | 64.10 | 2 | 832.6 | 5.2 | 192.0 | 17.5 |
| 4 0 10 | 1.4513 | 64.11 | 2 | 837.2 | 5.2 | 191.6 | 17.4 |
| 2 −1 20 | 1.4447 | 64.44 | 2 | 248.9 | 0.5 | 78.5 | 2.9 |
| 0 2 21 | 1.4339 | 64.99 | 2 | 457.1 | 1.5 | 123.6 | 7.1 |
| 2 −3 15 | 1.4220 | 65.60 | 2 | 215.3 | 0.3 | 80.7 | 3.0 |
| 2 3 −15 | 1.4217 | 65.62 | 2 | 213.3 | 0.3 | 81.7 | 3.1 |
| −2 2 19 | 1.4005 | 66.74 | 2 | 329.5 | 0.7 | 114.3 | 5.9 |
| 2 2 19 | 1.3999 | 66.77 | 2 | 316.4 | 0.7 | 112.8 | 5.7 |
| 2 −4 9 | 1.3909 | 67.26 | 2 | 659.8 | 2.9 | 120.3 | 6.4 |
| 2 4 −9 | 1.3904 | 67.28 | 2 | 656.1 | 2.9 | 119.0 | 6.3 |
| −2 4 9 | 1.3895 | 67.34 | 2 | 513.8 | 1.8 | 151.1 | 10.1 |
| 2 4 9 | 1.3888 | 67.38 | 2 | 519.4 | 1.8 | 151.3 | 10.1 |
| 2 −2 20 | 1.3558 | 69.24 | 2 | 380.9 | 0.9 | 109.6 | 5.1 |
| 2 2 −20 | 1.3557 | 69.25 | 2 | 363.6 | 0.8 | 105.2 | 4.7 |
| 4 −2 9 | 1.3556 | 69.25 | 2 | 464.4 | 1.4 | 85.1 | 3.1 |
| 4 2 −9 | 1.3553 | 69.27 | 2 | 487.3 | 1.5 | 83.6 | 3.0 |
| −4 2 9 | 1.3551 | 69.28 | 2 | 458.1 | 1.3 | 95.6 | 3.9 |
| 4 2 9 | 1.3544 | 69.33 | 2 | 461.9 | 1.4 | 97.0 | 4.0 |
| 2 −4 11 | 1.3448 | 69.89 | 2 | 436.6 | 1.2 | 124.7 | 6.5 |
| 2 4 −11 | 1.3444 | 69.91 | 2 | 443.5 | 1.2 | 129.5 | 7.0 |
| −2 4 11 | 1.3432 | 69.98 | 2 | 498.7 | 1.5 | 92.2 | 3.6 |

### Limits

As a test, six supercells were drawn from the harmonic phonons' own distribution of displacements, with zero-point motion. This is the rms force that the harmonic constants miss in them, as a share of the whole, at the first of 100, 300 and 600 K where it passes 40%. The test's supercell is smaller than the phonons', and has harmonic constants of its own. A large share need not shift an element's mean frequency much.

| T (K) | All atoms of S6 | N | V | Se | Ba |
| --- | --- | --- | --- | --- | --- |
| 600 | 45% | 53% | 45% | 34% | 42% |

Texture, absorption, anomalous scattering and diffuse scattering are left out. The neutron pattern is the nuclei's alone, with no magnetic lines. With the force constants interpolated between the supercell's own wave vectors, S6 has imaginary modes down to 0.35i THz, which are left out of any sum that meets them. At q = (0, 1/2, 0) in the conventional cell's reciprocal axes, interpolation gives 0.35i THz, and a supercell that holds that wave vector gives 0.35i THz. So the structure may distort when cold, and values that hang on the lowest modes are unsure. In S6 45% of the rms force at 600 K isn't harmonic, so its values at that temperature and above are rough. No separate long-range electric term is added to the phonons, so the splitting of longitudinal from transverse optical modes is missing at Γ and rough near it.

DFT did not finish relaxing S6, so its peaks' angles, and their shifts in the learned potential's cell, are for a cell that isn't at DFT's minimum.

## Local structure and the atoms' vibrations of polymorph S6

The phonons here are calculated in the learned interatomic potential that was used for the structure search.

Total scattering and X-ray absorption fine structure see distances between atoms, blurred by vibration. Neighbours tend to move together, so the blur is less than their separate motions would give. For two atoms joined by the unit vector d, the mean square relative displacement is σ² = d·U₁·d + d·U₂·d − 2⟨(d·u₁)(d·u₂)⟩, where U is an atom's own mean square displacement and the last term is summed over all the phonons with their phases.

### Polymorph S6

The phonons are the learned potential's, from a supercell of 1440 atoms and a mesh of 12×12×2 wave vectors. Distances are those of its static structure, with no thermal expansion.

#### Near contacts

Each row is a set of contacts that symmetry makes equal, in the first shell of its two elements. Two elements are listed if their shortest distance is within 1.25 times the larger of their nearest-neighbour distances. A shell ends at the widest gap in their distances that begins within 1.35 times the shortest. σ² is in Å². The last column is the share of the two atoms' separate motion at 300 K that their moving together removes.

| Pair | Length (Å) | In the primitive cell | σ² at 20 K | σ² at 100 K | σ² at 200 K | σ² at 300 K | σ² at 450 K | σ² at 600 K | Correlation |
| --- | --- | --- | --- | --- | --- | --- | --- | --- | --- |
| V–N | 1.716 | 1 | 0.0019 | 0.0019 | 0.0019 | 0.0020 | 0.0022 | 0.0025 | 89% |
| V–N | 1.718 | 1 | 0.0019 | 0.0019 | 0.0019 | 0.0020 | 0.0022 | 0.0026 | 89% |
| V–N | 1.734 | 1 | 0.0019 | 0.0019 | 0.0020 | 0.0021 | 0.0024 | 0.0027 | 86% |
| V–N | 1.736 | 1 | 0.0019 | 0.0020 | 0.0020 | 0.0021 | 0.0024 | 0.0028 | 86% |
| V–N | 1.878 | 1 | 0.0035 | 0.0041 | 0.0052 | 0.0067 | 0.0091 | 0.0117 | 74% |
| V–N | 1.880 | 1 | 0.0036 | 0.0037 | 0.0042 | 0.0051 | 0.0068 | 0.0086 | 68% |
| V–N | 1.883 | 1 | 0.0036 | 0.0037 | 0.0043 | 0.0052 | 0.0069 | 0.0087 | 68% |
| V–N | 1.883 | 1 | 0.0037 | 0.0045 | 0.0059 | 0.0076 | 0.0105 | 0.0135 | 71% |
| V–N | 1.902 | 1 | 0.0037 | 0.0038 | 0.0045 | 0.0055 | 0.0074 | 0.0094 | 68% |
| V–N | 1.902 | 1 | 0.0040 | 0.0049 | 0.0066 | 0.0086 | 0.0120 | 0.0156 | 66% |
| V–N | 1.904 | 1 | 0.0037 | 0.0039 | 0.0046 | 0.0056 | 0.0075 | 0.0096 | 67% |
| V–N | 1.909 | 1 | 0.0039 | 0.0047 | 0.0063 | 0.0082 | 0.0114 | 0.0148 | 68% |
| Ba–N | 2.556 | 1 | 0.0032 | 0.0035 | 0.0043 | 0.0055 | 0.0074 | 0.0095 | 71% |
| Ba–N | 2.562 | 1 | 0.0033 | 0.0035 | 0.0044 | 0.0056 | 0.0076 | 0.0098 | 71% |
| Ba–N | 2.596 | 1 | 0.0038 | 0.0042 | 0.0053 | 0.0068 | 0.0094 | 0.0121 | 64% |
| Ba–N | 2.610 | 1 | 0.0039 | 0.0043 | 0.0055 | 0.0071 | 0.0099 | 0.0128 | 64% |
| Ba–N | 2.740 | 1 | 0.0054 | 0.0063 | 0.0091 | 0.0124 | 0.0177 | 0.0233 | 52% |
| Ba–N | 2.749 | 1 | 0.0055 | 0.0065 | 0.0093 | 0.0127 | 0.0182 | 0.0239 | 51% |
| Ba–N | 2.781 | 1 | 0.0045 | 0.0061 | 0.0095 | 0.0132 | 0.0191 | 0.0250 | 41% |
| Ba–N | 2.781 | 1 | 0.0043 | 0.0057 | 0.0086 | 0.0120 | 0.0172 | 0.0225 | 42% |
| Ba–N | 2.789 | 1 | 0.0047 | 0.0058 | 0.0082 | 0.0112 | 0.0160 | 0.0209 | 62% |
| Ba–N | 2.793 | 1 | 0.0047 | 0.0058 | 0.0082 | 0.0112 | 0.0160 | 0.0209 | 63% |
| Ba–N | 2.807 | 1 | 0.0048 | 0.0059 | 0.0084 | 0.0114 | 0.0163 | 0.0214 | 60% |
| Ba–N | 2.812 | 1 | 0.0046 | 0.0054 | 0.0075 | 0.0100 | 0.0142 | 0.0185 | 61% |
| Ba–N | 2.813 | 1 | 0.0048 | 0.0059 | 0.0084 | 0.0115 | 0.0164 | 0.0214 | 59% |
| Ba–N | 2.818 | 1 | 0.0065 | 0.0081 | 0.0124 | 0.0173 | 0.0252 | 0.0331 | 54% |
| Ba–N | 2.818 | 1 | 0.0064 | 0.0080 | 0.0122 | 0.0170 | 0.0247 | 0.0325 | 54% |
| Ba–N | 2.822 | 1 | 0.0046 | 0.0055 | 0.0076 | 0.0103 | 0.0146 | 0.0190 | 61% |
| Ba–N | 2.855 | 1 | 0.0049 | 0.0060 | 0.0086 | 0.0117 | 0.0167 | 0.0219 | 50% |
| Ba–N | 2.857 | 1 | 0.0048 | 0.0059 | 0.0084 | 0.0115 | 0.0164 | 0.0215 | 50% |
| V–Se | 2.597 | 1 | 0.0025 | 0.0030 | 0.0044 | 0.0060 | 0.0087 | 0.0115 | 67% |
| V–Se | 2.618 | 1 | 0.0026 | 0.0032 | 0.0049 | 0.0069 | 0.0100 | 0.0131 | 65% |
| V–Se | 2.631 | 1 | 0.0027 | 0.0032 | 0.0048 | 0.0067 | 0.0097 | 0.0128 | 72% |
| V–Se | 2.635 | 1 | 0.0027 | 0.0032 | 0.0049 | 0.0068 | 0.0098 | 0.0130 | 72% |
| Ba–V | 3.158 | 1 | 0.0020 | 0.0026 | 0.0041 | 0.0057 | 0.0083 | 0.0110 | 66% |
| Ba–V | 3.165 | 1 | 0.0020 | 0.0025 | 0.0038 | 0.0053 | 0.0077 | 0.0101 | 63% |
| Ba–V | 3.168 | 1 | 0.0020 | 0.0025 | 0.0038 | 0.0054 | 0.0078 | 0.0102 | 62% |
| Ba–V | 3.176 | 1 | 0.0020 | 0.0026 | 0.0041 | 0.0057 | 0.0083 | 0.0110 | 66% |
| Ba–Se | 3.108 | 1 | 0.0021 | 0.0027 | 0.0044 | 0.0062 | 0.0091 | 0.0120 | 61% |
| Ba–Se | 3.111 | 1 | 0.0022 | 0.0030 | 0.0049 | 0.0070 | 0.0103 | 0.0136 | 70% |
| Ba–Se | 3.127 | 1 | 0.0023 | 0.0031 | 0.0051 | 0.0073 | 0.0107 | 0.0142 | 69% |
| Ba–Se | 3.138 | 1 | 0.0022 | 0.0029 | 0.0047 | 0.0067 | 0.0099 | 0.0131 | 59% |
| Ba–Se | 3.161 | 1 | 0.0024 | 0.0032 | 0.0054 | 0.0078 | 0.0114 | 0.0151 | 57% |
| Ba–Se | 3.165 | 1 | 0.0025 | 0.0036 | 0.0062 | 0.0089 | 0.0132 | 0.0174 | 65% |
| Ba–Se | 3.175 | 1 | 0.0026 | 0.0037 | 0.0063 | 0.0091 | 0.0135 | 0.0179 | 64% |
| Ba–Se | 3.176 | 1 | 0.0025 | 0.0035 | 0.0060 | 0.0086 | 0.0127 | 0.0168 | 59% |
| Ba–Se | 3.191 | 1 | 0.0025 | 0.0036 | 0.0061 | 0.0088 | 0.0130 | 0.0172 | 55% |
| Ba–Se | 3.194 | 1 | 0.0026 | 0.0037 | 0.0062 | 0.0090 | 0.0132 | 0.0175 | 55% |
| Ba–Se | 3.194 | 1 | 0.0025 | 0.0036 | 0.0060 | 0.0087 | 0.0129 | 0.0171 | 55% |
| Ba–Se | 3.194 | 1 | 0.0026 | 0.0038 | 0.0065 | 0.0094 | 0.0138 | 0.0183 | 58% |
| Ba–Se | 3.194 | 1 | 0.0026 | 0.0037 | 0.0062 | 0.0090 | 0.0133 | 0.0177 | 54% |
| Ba–Se | 3.195 | 1 | 0.0025 | 0.0036 | 0.0060 | 0.0087 | 0.0129 | 0.0171 | 55% |
| Ba–Se | 3.206 | 1 | 0.0026 | 0.0036 | 0.0061 | 0.0089 | 0.0131 | 0.0173 | 50% |
| Ba–Se | 3.207 | 2 | 0.0026 | 0.0037 | 0.0062 | 0.0090 | 0.0133 | 0.0177 | 50% |
| Ba–Se | 3.207 | 2 | 0.0025 | 0.0036 | 0.0062 | 0.0089 | 0.0132 | 0.0175 | 71% |
| Ba–Se | 3.207 | 2 | 0.0026 | 0.0036 | 0.0061 | 0.0088 | 0.0130 | 0.0173 | 50% |
| Ba–Se | 3.207 | 1 | 0.0025 | 0.0036 | 0.0061 | 0.0089 | 0.0131 | 0.0174 | 71% |
| Ba–Se | 3.208 | 1 | 0.0026 | 0.0036 | 0.0061 | 0.0089 | 0.0131 | 0.0174 | 50% |
| Ba–Se | 3.208 | 1 | 0.0025 | 0.0037 | 0.0062 | 0.0090 | 0.0133 | 0.0176 | 71% |
| Ba–Se | 3.209 | 2 | 0.0026 | 0.0037 | 0.0064 | 0.0092 | 0.0136 | 0.0180 | 50% |
| Ba–Se | 3.209 | 2 | 0.0026 | 0.0037 | 0.0064 | 0.0092 | 0.0136 | 0.0180 | 50% |
| Ba–Se | 3.210 | 1 | 0.0026 | 0.0037 | 0.0062 | 0.0090 | 0.0133 | 0.0176 | 50% |
| Ba–Se | 3.210 | 1 | 0.0026 | 0.0038 | 0.0064 | 0.0093 | 0.0137 | 0.0182 | 53% |
| Ba–Se | 3.210 | 1 | 0.0026 | 0.0038 | 0.0064 | 0.0092 | 0.0136 | 0.0181 | 53% |
| Ba–Se | 3.211 | 1 | 0.0026 | 0.0037 | 0.0062 | 0.0090 | 0.0133 | 0.0176 | 50% |
| Ba–Se | 3.212 | 1 | 0.0026 | 0.0038 | 0.0065 | 0.0094 | 0.0138 | 0.0183 | 53% |
| Ba–Se | 3.212 | 1 | 0.0026 | 0.0038 | 0.0064 | 0.0093 | 0.0137 | 0.0182 | 53% |
| Ba–Se | 3.218 | 1 | 0.0026 | 0.0038 | 0.0064 | 0.0093 | 0.0138 | 0.0183 | 52% |
| Ba–Se | 3.219 | 1 | 0.0026 | 0.0037 | 0.0063 | 0.0091 | 0.0135 | 0.0179 | 53% |
| Ba–Se | 3.220 | 1 | 0.0026 | 0.0038 | 0.0065 | 0.0094 | 0.0138 | 0.0183 | 51% |
| Ba–Se | 3.222 | 1 | 0.0026 | 0.0038 | 0.0064 | 0.0092 | 0.0136 | 0.0181 | 53% |
| Ba–Se | 3.225 | 1 | 0.0026 | 0.0038 | 0.0065 | 0.0095 | 0.0140 | 0.0185 | 52% |
| Ba–Se | 3.228 | 1 | 0.0026 | 0.0037 | 0.0062 | 0.0090 | 0.0133 | 0.0176 | 53% |
| Ba–Se | 3.230 | 1 | 0.0026 | 0.0039 | 0.0066 | 0.0096 | 0.0141 | 0.0188 | 52% |
| Ba–Se | 3.233 | 1 | 0.0026 | 0.0038 | 0.0065 | 0.0094 | 0.0139 | 0.0185 | 51% |
| Ba–Se | 3.236 | 1 | 0.0027 | 0.0038 | 0.0066 | 0.0095 | 0.0141 | 0.0187 | 51% |
| Ba–Se | 3.236 | 1 | 0.0029 | 0.0044 | 0.0076 | 0.0111 | 0.0164 | 0.0218 | 51% |
| Ba–Se | 3.240 | 1 | 0.0027 | 0.0039 | 0.0066 | 0.0096 | 0.0141 | 0.0187 | 52% |
| Ba–Se | 3.241 | 1 | 0.0028 | 0.0041 | 0.0072 | 0.0104 | 0.0154 | 0.0204 | 50% |
| Ba–Se | 3.264 | 1 | 0.0028 | 0.0043 | 0.0075 | 0.0109 | 0.0161 | 0.0214 | 50% |
| Ba–Se | 3.277 | 1 | 0.0033 | 0.0053 | 0.0095 | 0.0139 | 0.0206 | 0.0273 | 48% |
| Ba–Se | 3.289 | 1 | 0.0031 | 0.0050 | 0.0088 | 0.0129 | 0.0191 | 0.0254 | 47% |
| Ba–Se | 3.292 | 1 | 0.0033 | 0.0055 | 0.0099 | 0.0145 | 0.0215 | 0.0286 | 46% |
| Ba–Se | 3.300 | 1 | 0.0034 | 0.0056 | 0.0101 | 0.0148 | 0.0220 | 0.0292 | 46% |
| Ba–Se | 3.320 | 1 | 0.0031 | 0.0050 | 0.0088 | 0.0129 | 0.0191 | 0.0254 | 43% |
| Ba–Se | 3.320 | 1 | 0.0032 | 0.0051 | 0.0090 | 0.0132 | 0.0196 | 0.0260 | 44% |
| Ba–Se | 3.324 | 1 | 0.0034 | 0.0057 | 0.0102 | 0.0150 | 0.0222 | 0.0295 | 42% |
| Ba–Se | 3.326 | 1 | 0.0032 | 0.0052 | 0.0092 | 0.0134 | 0.0199 | 0.0264 | 44% |
| Ba–Se | 3.329 | 1 | 0.0034 | 0.0056 | 0.0100 | 0.0147 | 0.0218 | 0.0289 | 42% |
| Ba–Se | 3.331 | 1 | 0.0037 | 0.0064 | 0.0116 | 0.0171 | 0.0255 | 0.0339 | 43% |
| Ba–Se | 3.331 | 1 | 0.0033 | 0.0054 | 0.0097 | 0.0142 | 0.0210 | 0.0280 | 42% |
| Ba–Se | 3.332 | 1 | 0.0034 | 0.0057 | 0.0102 | 0.0150 | 0.0223 | 0.0296 | 41% |
| Ba–Se | 3.332 | 1 | 0.0033 | 0.0056 | 0.0100 | 0.0147 | 0.0218 | 0.0290 | 42% |
| Ba–Se | 3.332 | 1 | 0.0034 | 0.0057 | 0.0103 | 0.0151 | 0.0224 | 0.0297 | 44% |
| Ba–Se | 3.333 | 1 | 0.0032 | 0.0053 | 0.0094 | 0.0137 | 0.0204 | 0.0270 | 45% |
| Ba–Se | 3.334 | 1 | 0.0033 | 0.0055 | 0.0099 | 0.0145 | 0.0216 | 0.0287 | 42% |
| Ba–Se | 3.336 | 1 | 0.0033 | 0.0055 | 0.0099 | 0.0145 | 0.0215 | 0.0285 | 42% |
| Ba–Se | 3.336 | 1 | 0.0032 | 0.0052 | 0.0093 | 0.0136 | 0.0202 | 0.0269 | 45% |
| Ba–Se | 3.336 | 1 | 0.0034 | 0.0057 | 0.0103 | 0.0151 | 0.0225 | 0.0299 | 41% |
| Ba–Se | 3.337 | 1 | 0.0033 | 0.0056 | 0.0101 | 0.0148 | 0.0220 | 0.0292 | 42% |
| Ba–Se | 3.338 | 1 | 0.0032 | 0.0052 | 0.0092 | 0.0135 | 0.0200 | 0.0266 | 38% |
| Ba–Se | 3.340 | 1 | 0.0033 | 0.0056 | 0.0101 | 0.0148 | 0.0219 | 0.0291 | 41% |
| Ba–Se | 3.340 | 1 | 0.0034 | 0.0058 | 0.0104 | 0.0152 | 0.0226 | 0.0301 | 40% |
| Ba–Se | 3.341 | 1 | 0.0034 | 0.0057 | 0.0103 | 0.0152 | 0.0225 | 0.0299 | 40% |
| Ba–Se | 3.341 | 1 | 0.0033 | 0.0055 | 0.0099 | 0.0145 | 0.0215 | 0.0286 | 41% |
| Ba–Se | 3.342 | 1 | 0.0034 | 0.0058 | 0.0105 | 0.0155 | 0.0230 | 0.0305 | 40% |
| Ba–Se | 3.343 | 1 | 0.0034 | 0.0057 | 0.0102 | 0.0149 | 0.0222 | 0.0295 | 41% |
| Ba–Se | 3.344 | 1 | 0.0033 | 0.0054 | 0.0096 | 0.0141 | 0.0209 | 0.0277 | 41% |
| Ba–Se | 3.346 | 1 | 0.0034 | 0.0057 | 0.0103 | 0.0152 | 0.0225 | 0.0299 | 40% |
| Ba–Se | 3.346 | 1 | 0.0033 | 0.0054 | 0.0096 | 0.0141 | 0.0210 | 0.0279 | 40% |
| Ba–Se | 3.352 | 1 | 0.0034 | 0.0056 | 0.0100 | 0.0147 | 0.0218 | 0.0290 | 40% |
| Ba–Se | 3.357 | 1 | 0.0036 | 0.0063 | 0.0115 | 0.0170 | 0.0252 | 0.0335 | 39% |
| Ba–Se | 3.368 | 1 | 0.0034 | 0.0059 | 0.0106 | 0.0156 | 0.0231 | 0.0307 | 40% |
| Ba–Se | 3.383 | 1 | 0.0035 | 0.0061 | 0.0111 | 0.0163 | 0.0242 | 0.0321 | 38% |
| Ba–Se | 3.416 | 1 | 0.0041 | 0.0080 | 0.0147 | 0.0218 | 0.0325 | 0.0432 | 28% |
| Ba–Se | 3.436 | 1 | 0.0046 | 0.0102 | 0.0192 | 0.0284 | 0.0424 | 0.0565 | 25% |
| Ba–Se | 3.443 | 1 | 0.0038 | 0.0072 | 0.0132 | 0.0194 | 0.0289 | 0.0384 | 28% |
| Ba–Se | 3.447 | 1 | 0.0041 | 0.0084 | 0.0157 | 0.0233 | 0.0347 | 0.0461 | 24% |
| Ba–Se | 3.447 | 1 | 0.0038 | 0.0072 | 0.0132 | 0.0195 | 0.0290 | 0.0385 | 27% |
| Ba–Se | 3.460 | 1 | 0.0041 | 0.0084 | 0.0156 | 0.0231 | 0.0345 | 0.0459 | 23% |
| Ba–Se | 3.465 | 1 | 0.0039 | 0.0074 | 0.0136 | 0.0201 | 0.0300 | 0.0399 | 23% |
| Ba–Se | 3.471 | 1 | 0.0047 | 0.0101 | 0.0190 | 0.0281 | 0.0420 | 0.0559 | 19% |
| Ba–Se | 3.507 | 1 | 0.0052 | 0.0126 | 0.0239 | 0.0356 | 0.0531 | 0.0707 | 13% |
| Ba–Se | 3.546 | 1 | 0.0040 | 0.0085 | 0.0159 | 0.0236 | 0.0352 | 0.0468 | 14% |
| Ba–Se | 3.570 | 1 | 0.0041 | 0.0087 | 0.0163 | 0.0241 | 0.0359 | 0.0478 | 12% |
| Ba–Se | 3.660 | 1 | 0.0052 | 0.0123 | 0.0233 | 0.0347 | 0.0518 | 0.0690 | 1% |
| Ba–Se | 3.668 | 1 | 0.0053 | 0.0128 | 0.0243 | 0.0362 | 0.0540 | 0.0719 | 1% |
| Ba–Se | 4.002 | 1 | 0.0049 | 0.0116 | 0.0221 | 0.0329 | 0.0491 | 0.0653 | −7% |
| Ba–Se | 4.095 | 1 | 0.0048 | 0.0114 | 0.0217 | 0.0322 | 0.0480 | 0.0639 | −6% |

Where a shell is narrow, a measurement sees its thermal σ² and the static variance of its lengths added together. By kind, and split at any gap of over 0.2 Å, these are:

| Pair | Contacts in the primitive cell | Mean length (Å) | Static variance (Å²) | Thermal σ² at 20 K (Å²) | At 300 K | Range of lengths (Å) | Range of σ² at 300 K |
| --- | --- | --- | --- | --- | --- | --- | --- |
| V–N | 12 | 1.837 | 0.0063 | 0.0031 | 0.0051 | 1.716 to 1.909 | 0.0020 to 0.0086 |
| Ba–N | 18 | 2.753 | 0.0094 | 0.0047 | 0.0110 | 2.556 to 2.857 | 0.0055 to 0.0173 |
| V–Se | 4 | 2.620 | 0.0002 | 0.0026 | 0.0066 | 2.597 to 2.635 | 0.0060 to 0.0069 |
| Ba–V | 4 | 3.167 | 0.0000 | 0.0020 | 0.0055 | 3.158 to 3.176 | 0.0053 to 0.0057 |
| Ba–Se from 3.11 Å | 94 | 3.291 | 0.0123 | 0.0031 | 0.0134 | 3.108 to 3.668 | 0.0062 to 0.0362 |
| Ba–Se from 4.00 Å | 2 | 4.048 | 0.0022 | 0.0048 | 0.0325 | 4.002 to 4.095 | 0.0322 to 0.0329 |

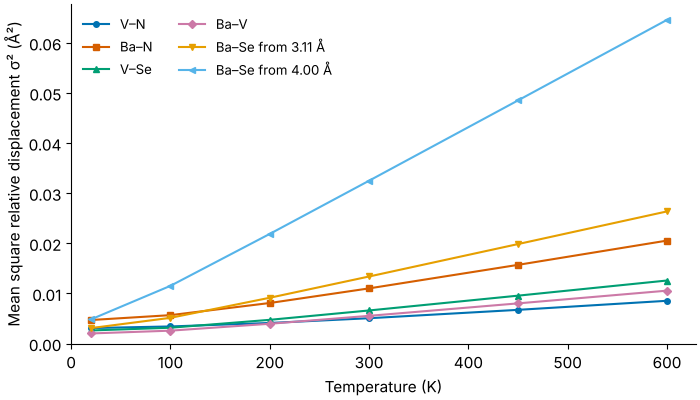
The mean σ² of each kind of near contact in S6. A stiff bond has a small value that rises slowly.

#### Pair distribution

Every pair within 13.5 Å adds a Gaussian of variance σ² at its distance. With ρᵢⱼ(r) the pairs of two elements per Å and per atom, each counted from both of its atoms, ρ the atoms per Å³ and w an element's weight, G(r) = Σ wᵢ·wⱼ·ρᵢⱼ(r)/(⟨w⟩²·r) − 4πr·ρ. Here ρ = 1/29.468. For X-rays w is taken as the atomic number, and for neutrons it is the natural element's scattering length in pymatgen's table. That length is negative for V, whose pairs with the other elements give negative peaks. At 300 K, in 1/Å²:

| r (Å) | X-rays | neutrons |
| --- | --- | --- |
| 1.20 | −0.51 | −0.51 |
| 1.30 | −0.55 | −0.55 |
| 1.40 | −0.60 | −0.60 |
| 1.50 | −0.64 | −0.64 |
| 1.60 | −0.68 | −0.68 |
| 1.70 | −0.64 | −0.80 |
| 1.80 | −0.69 | −0.83 |
| 1.90 | −0.71 | −0.89 |
| 2.00 | −0.82 | −0.88 |
| 2.10 | −0.89 | −0.90 |
| 2.20 | −0.94 | −0.94 |
| 2.30 | −0.98 | −0.98 |
| 2.40 | −1.01 | −0.99 |
| 2.50 | −0.94 | −0.79 |
| 2.60 | −0.81 | −0.56 |
| 2.70 | −0.88 | −0.41 |
| 2.80 | −0.96 | −0.13 |
| 2.90 | −1.04 | −0.02 |
| 3.00 | −0.66 | 0.28 |
| 3.10 | 1.30 | 1.65 |
| 3.20 | 3.39 | 3.07 |
| 3.30 | 2.84 | 2.61 |
| 3.40 | 1.34 | 1.27 |
| 3.50 | 0.23 | 0.22 |
| 3.60 | −0.46 | −0.44 |
| 3.70 | −0.74 | −0.84 |
| 3.80 | −0.71 | −1.03 |
| 3.90 | −0.80 | −1.08 |
| 4.00 | −0.98 | −1.05 |
| 4.10 | −1.07 | −0.98 |
| 4.20 | −0.86 | −0.85 |
| 4.30 | −0.32 | −0.48 |
| 4.40 | 0.79 | 0.43 |
| 4.50 | 2.41 | 1.76 |
| 4.60 | 3.57 | 2.67 |
| 4.70 | 3.32 | 2.43 |
| 4.80 | 1.96 | 1.42 |
| 4.90 | 0.43 | 0.30 |
| 5.00 | −0.67 | −0.54 |
| 5.10 | −1.20 | −0.87 |
| 5.20 | −1.31 | −0.85 |
| 5.30 | −1.15 | −0.63 |
| 5.40 | −0.80 | −0.23 |
| 5.50 | −0.39 | 0.17 |
| 5.60 | −0.11 | 0.34 |
| 5.70 | −0.14 | 0.21 |
| 5.80 | −0.47 | −0.19 |
| 5.90 | −0.94 | −0.76 |
| 6.00 | −1.42 | −1.29 |
| 6.10 | −1.75 | −1.63 |
| 6.20 | −1.66 | −1.63 |
| 6.30 | −0.97 | −1.13 |
| 6.40 | −0.20 | −0.49 |
| 6.50 | −0.05 | −0.23 |
| 6.60 | −0.25 | −0.17 |
| 6.70 | −0.52 | −0.18 |
| 6.80 | −0.90 | −0.34 |
| 6.90 | −1.00 | −0.38 |
| 7.00 | −0.38 | 0.07 |
| 7.10 | 1.06 | 1.16 |
| 7.20 | 2.59 | 2.23 |
| 7.30 | 3.07 | 2.42 |
| 7.40 | 2.42 | 1.85 |
| 7.50 | 1.41 | 1.15 |
| 7.60 | 0.75 | 0.72 |
| 7.70 | 0.75 | 0.63 |
| 7.80 | 1.19 | 0.78 |
| 7.90 | 1.65 | 0.97 |
| 8.00 | 1.80 | 0.98 |

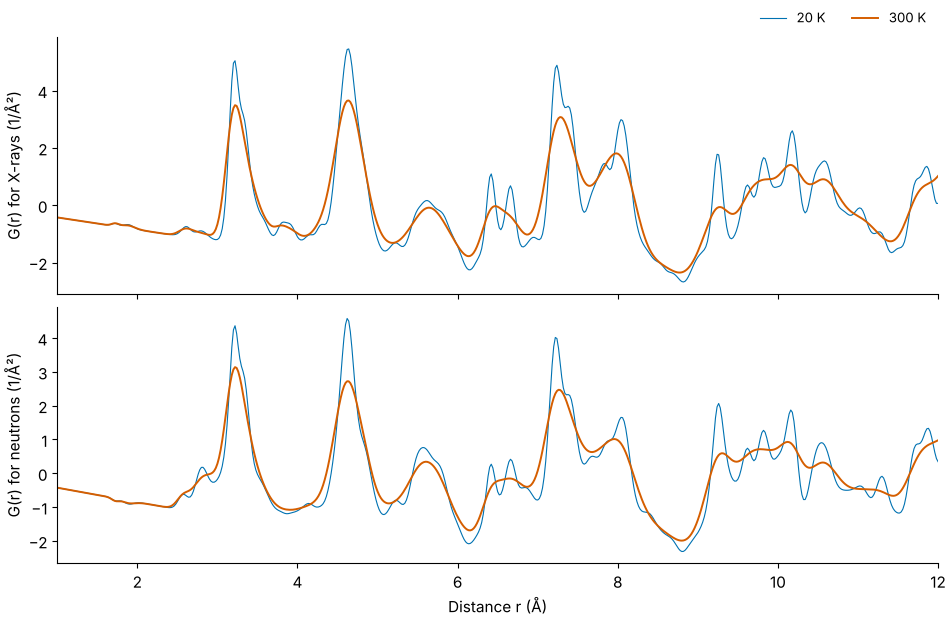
The reduced pair distribution function of S6 at 20 and 300 K, weighted for X-rays and for neutrons. The peaks' widths come from harmonic vibration alone, with no instrument's blur.

#### Kinetic energies and isotopes

An atom's kinetic energy K is half of its share of every mode's energy, and its mean force constant is its mass times its mean square angular frequency. K exceeds the classical 3kT/2 by an amount that, when hot, goes as the force constant over the mass, so among one element's sites the stiffest draws the heavy isotopes most. Modes too soft to count elsewhere are given their classical energy here. For a nominal isotope one unit heavier than the element's mean mass m, whether or not it has one, ln β = (K/kT − 3/2)/(m + 1), to first order in the mass. For the first site below at 300 K that is (48.083/25.852 − 1.5)/(14.01 + 1) = 23.98×10⁻³. Between two phases at equilibrium the difference of their 1000 ln β is the vibrational part of the fractionation, per thousand. In the heaviest elements the nucleus's size matters more.

| Element | Atoms | Nearest neighbour (Å) | K at 20 K (meV) | K at 300 K | K at 600 K | Force constant (N/m) | 1000 ln β at 300 K | At 600 K |
| --- | --- | --- | --- | --- | --- | --- | --- | --- |
| N | 1 | 1.880 | 31.772 | 48.083 | 82.444 | 111 | 23.98 | 6.30 |
| N | 1 | 1.716 | 40.966 | 55.058 | 86.712 | 213 | 41.96 | 11.80 |
| N | 1 | 1.883 | 31.857 | 48.101 | 82.453 | 111 | 24.03 | 6.31 |
| N | 1 | 1.718 | 40.772 | 54.916 | 86.627 | 211 | 41.60 | 11.69 |
| N | 1 | 1.878 | 33.628 | 49.003 | 82.949 | 122 | 26.36 | 6.95 |
| N | 1 | 1.736 | 35.397 | 52.106 | 85.028 | 174 | 34.36 | 9.63 |
| N | 1 | 1.883 | 33.298 | 48.804 | 82.837 | 120 | 25.84 | 6.81 |
| N | 1 | 1.734 | 35.675 | 52.296 | 85.145 | 177 | 34.84 | 9.78 |
| V | 1 | 1.716 | 28.300 | 47.370 | 82.220 | 389 | 6.40 | 1.74 |
| V | 1 | 1.718 | 28.418 | 47.428 | 82.248 | 392 | 6.44 | 1.75 |
| V | 1 | 1.736 | 28.066 | 47.171 | 82.088 | 377 | 6.25 | 1.69 |
| V | 1 | 1.734 | 28.513 | 47.407 | 82.219 | 389 | 6.43 | 1.74 |
| Se | 1 | 3.209 | 10.007 | 39.697 | 78.018 | 58 | 0.44 | 0.11 |
| Se | 1 | 2.635 | 10.774 | 39.902 | 78.122 | 71 | 0.54 | 0.14 |
| Se | 1 | 2.631 | 10.813 | 39.908 | 78.125 | 71 | 0.55 | 0.14 |
| Se | 1 | 3.209 | 10.102 | 39.709 | 78.024 | 59 | 0.45 | 0.11 |
| Se | 1 | 3.210 | 10.608 | 39.803 | 78.071 | 65 | 0.50 | 0.12 |
| Se | 1 | 3.127 | 11.049 | 39.924 | 78.132 | 72 | 0.55 | 0.14 |
| Se | 1 | 3.111 | 11.154 | 39.950 | 78.146 | 74 | 0.57 | 0.14 |
| Se | 1 | 3.206 | 10.841 | 39.851 | 78.095 | 68 | 0.52 | 0.13 |
| Se | 1 | 3.207 | 10.211 | 39.731 | 78.035 | 60 | 0.46 | 0.12 |
| Se | 1 | 2.618 | 10.912 | 39.993 | 78.169 | 77 | 0.59 | 0.15 |
| Se | 1 | 3.138 | 11.109 | 39.920 | 78.130 | 72 | 0.55 | 0.14 |
| Se | 1 | 3.210 | 10.266 | 39.737 | 78.038 | 60 | 0.46 | 0.12 |
| Se | 1 | 3.207 | 10.801 | 39.838 | 78.089 | 67 | 0.51 | 0.13 |
| Se | 1 | 2.597 | 11.122 | 40.039 | 78.192 | 80 | 0.61 | 0.15 |
| Se | 1 | 3.210 | 10.480 | 39.776 | 78.057 | 63 | 0.48 | 0.12 |
| Se | 1 | 3.108 | 11.289 | 39.968 | 78.155 | 75 | 0.58 | 0.14 |
| Ba | 1 | 3.209 | 7.894 | 39.364 | 77.850 | 64 | 0.16 | 0.04 |
| Ba | 1 | 3.191 | 7.279 | 39.296 | 77.816 | 57 | 0.14 | 0.04 |
| Ba | 1 | 3.194 | 7.258 | 39.295 | 77.815 | 57 | 0.14 | 0.04 |
| Ba | 1 | 3.161 | 8.822 | 39.519 | 77.928 | 81 | 0.21 | 0.05 |
| Ba | 1 | 3.207 | 8.442 | 39.448 | 77.892 | 73 | 0.19 | 0.05 |
| Ba | 1 | 2.562 | 9.632 | 39.768 | 78.056 | 109 | 0.28 | 0.07 |
| Ba | 1 | 2.596 | 9.094 | 39.597 | 77.969 | 90 | 0.23 | 0.06 |
| Ba | 1 | 2.556 | 9.629 | 39.772 | 78.058 | 110 | 0.28 | 0.07 |
| Ba | 1 | 2.610 | 9.062 | 39.587 | 77.963 | 89 | 0.23 | 0.06 |
| Ba | 1 | 3.194 | 8.614 | 39.479 | 77.908 | 77 | 0.20 | 0.05 |
| Ba | 1 | 3.194 | 8.480 | 39.453 | 77.895 | 74 | 0.19 | 0.05 |
| Ba | 1 | 2.740 | 7.995 | 39.402 | 77.870 | 68 | 0.17 | 0.04 |
| Ba | 1 | 2.789 | 8.902 | 39.615 | 77.978 | 92 | 0.23 | 0.06 |
| Ba | 1 | 2.781 | 8.264 | 39.422 | 77.879 | 71 | 0.18 | 0.05 |
| Ba | 1 | 3.210 | 7.971 | 39.374 | 77.855 | 65 | 0.17 | 0.04 |
| Ba | 1 | 3.209 | 8.026 | 39.383 | 77.860 | 66 | 0.17 | 0.04 |
| Ba | 1 | 2.793 | 8.953 | 39.626 | 77.983 | 93 | 0.24 | 0.06 |
| Ba | 1 | 2.749 | 8.085 | 39.415 | 77.876 | 70 | 0.18 | 0.04 |
| Ba | 1 | 3.210 | 8.236 | 39.413 | 77.875 | 69 | 0.18 | 0.04 |
| Ba | 1 | 2.781 | 8.446 | 39.448 | 77.892 | 73 | 0.19 | 0.05 |

### Limits

As a test, six supercells were drawn from the harmonic phonons' own distribution of displacements, with zero-point motion. This is the rms force that the harmonic constants miss in them, as a share of the whole, at the first of 100, 300 and 600 K where it passes 40%. The test's supercell is smaller than the phonons', and has harmonic constants of its own. A large share need not shift an element's mean frequency much.

| T (K) | All atoms of S6 | N | V | Se | Ba |
| --- | --- | --- | --- | --- | --- |
| 600 | 45% | 53% | 45% | 34% | 42% |

The motion is harmonic, so the peaks are symmetric. These values have no error bar of their own. With the force constants interpolated between the supercell's own wave vectors, S6 has imaginary modes down to 0.35i THz, which are left out of any sum that meets them. At q = (0, 1/2, 0) in the conventional cell's reciprocal axes, interpolation gives 0.35i THz, and a supercell that holds that wave vector gives 0.35i THz. So the structure may distort when cold, and values that hang on the lowest modes are unsure. The potential has no spins, so magnetic order, its heat capacity and its coupling to the lattice are left out. In S6 45% of the rms force at 600 K isn't harmonic, so its values at that temperature and above are rough. No separate long-range electric term is added to the phonons, so the splitting of longitudinal from transverse optical modes is missing at Γ and rough near it. The list of Ba–V contacts stops at a gap after 3.176 Å. The next, at 3.444 Å, is still a close one, so the count doesn't give the coordination number.

## Optical properties of Ba5VSe4N2 in polymorph S6

It is one ordered structure, in space group P1.

#### Set-up

The cell has 48 atoms, and these vectors in Å, which fix the axes x, y and z and all fractional coordinates: a₁ = (6.4490, 0.0001, -0.0001); a₂ = (-0.0005, 6.7333, -0.0043); a₃ = (-0.0055, -0.0400, 33.1037). The ground state is that of r²SCAN+rVV10 in VASP, at 600 eV on a 3×3×1 mesh, with 388 valence electrons. A Hubbard U − J of 1.8 eV on the d shell of V is added, as calculated in VASP for this composition, chosen within the range tried to match HSE06's moment, and the structure is kept as it was relaxed, without a U and with the relaxation's own spins. The spins are in the lowest collinear order that was found for a cell of 48 atoms, with all parallel.

```
       N       E                     dE             d eps       ncg     rms          rms(c)
DAV:   1     0.571810197152E+04    0.57181E+04   -0.15586E+05  5070   0.172E+03
DAV:   2     0.392741338474E+03   -0.53254E+04   -0.51952E+04  8925   0.887E+02
DAV:   3    -0.934192925314E+03   -0.13269E+04   -0.12434E+04  9570   0.458E+02
DAV:   4    -0.114602392313E+04   -0.21183E+03   -0.20726E+03  9600   0.216E+02
DAV:   5    -0.116425733657E+04   -0.18233E+02   -0.17975E+02  9600   0.786E+01
DAV:   6    -0.116627092033E+04   -0.20136E+01   -0.19840E+01  9585   0.205E+01    0.545E+01
DAV:   7    -0.998624166977E+03    0.16765E+03   -0.13789E+02  8640   0.535E+01    0.258E+01
DAV:   8    -0.995887380373E+03    0.27368E+01   -0.64476E+01  9120   0.266E+01    0.223E+01
DAV:   9    -0.995513288313E+03    0.37409E+00   -0.99320E+00  9195   0.200E+01    0.174E+01
DAV:  10    -0.994253724320E+03    0.12596E+01   -0.13696E+01  8655   0.122E+01    0.648E+00
DAV:  11    -0.994893803700E+03   -0.64008E+00   -0.43919E+00  8715   0.104E+01    0.529E+00
DAV:  12    -0.994657138944E+03    0.23666E+00   -0.10190E+00  9105   0.587E+00    0.232E+00
DAV:  13    -0.994677650647E+03   -0.20512E-01   -0.34368E-01  8670   0.188E+00    0.930E-01
DAV:  14    -0.994674522673E+03    0.31280E-02   -0.87386E-02  9270   0.160E+00    0.653E-01
DAV:  15    -0.994673415924E+03    0.11067E-02   -0.30048E-02  8640   0.683E-01    0.413E-01
DAV:  16    -0.994673659137E+03   -0.24321E-03   -0.22055E-02  8955   0.526E-01    0.254E-01
DAV:  17    -0.994673629298E+03    0.29839E-04   -0.72170E-03  9045   0.334E-01    0.236E-01
DAV:  18    -0.994673402593E+03    0.22671E-03   -0.14949E-03  9135   0.177E-01    0.185E-01
DAV:  19    -0.994672705738E+03    0.69686E-03   -0.32928E-03  8730   0.310E-01    0.670E-02
DAV:  20    -0.994672793789E+03   -0.88051E-04   -0.16931E-03  8280   0.122E-01    0.675E-02
DAV:  21    -0.994672793094E+03    0.69486E-06   -0.23126E-04  7620   0.676E-02    0.584E-02
DAV:  22    -0.994672786839E+03    0.62547E-05   -0.13550E-04  5160   0.750E-02
   1 F= -.99467279E+03 E0= -.99467279E+03  d E =-.170534E-32  mag=     4.0002
```

Its density was then held while many empty bands were found on other meshes. ε₂ is the sum of the squared dipoles of all the vertical transitions at each energy, broadened by Gaussians of 0.1 eV, since tetrahedra need too much memory in so large a cell. This treats electrons and holes as independent, so it has no excitons, no local fields and no transitions that need a phonon. These are the optical run's main settings.

```
ENCUT = 600
NBANDS = 590
ISMEAR = 0
SIGMA = 0.1
ISPIN = 2
LDAU = True
LDAUL = -1 2 -1 -1
LDAUU = 0.0 1.8 0.0 0.0
METAGGA = R2SCAN
LUSE_VDW = True
BPARAM = 11.95
CPARAM = 0.0093
ICHARG = 11
LOPTICS = True
OMEGAMAX = 120
NEDOS = 12001
CSHIFT = 1e-06
```

#### Convergence

Both meshes are moved off Γ by half a step, along each axis that has more than one point. A point that lies right on a light band's edge gives that edge too much weight, and here the edge is at Γ.

On the 3×2×1 mesh VASP's real part begins with the static tensor:

```
  frequency dependent      REAL DIELECTRIC FUNCTION (independent particle, no local field effects) density-density
     E(ev)        X           Y           Z
    0.000000    6.432131    5.370026    5.749581
```

On the 4×3×1 mesh VASP's real part begins with the static tensor:

```
  frequency dependent      REAL DIELECTRIC FUNCTION (independent particle, no local field effects) density-density
     E(ev)        X           Y           Z
    0.000000    6.493644    5.743467    5.799834
```

| Mesh | Distinct points | Bands | Complete to (eV) | Least direct gap (eV) | ε₁(0) along x | Along y | Along z | Mean |
| --- | --- | --- | --- | --- | --- | --- | --- | --- |
| 3×2×1 | 3 | 600 | 15.25 | 0.958 | 6.428 | 5.368 | 5.748 | 5.848 |
| 4×3×1 | 6 | 600 | 15.06 | 0.831 | 6.490 | 5.741 | 5.798 | 6.010 |

A run is complete up to its top band's lowest level, measured from the valence top. VASP rounds the number of bands up to suit its processors, so two meshes can have unlike numbers. The finer mesh is the one used from here on. As a check, the static limit was also summed directly from the dipoles at the mesh's points, as ε = 1 + (8π e²/V) Σ w r²/ΔE, where r² is the squared dipole as a mean over x, y and z, with e² = 14.400 eV Å, V = 1437.47 Å³ and w each point's weight with its spins. That gives 6.010, against 6.012 from VASP. Up to 13 eV, where both runs are complete, this sum is 5.333 on the coarser mesh and 5.494 on the finer. The table shows how this sum and the oscillator strengths build up with the transitions' energy.

| Up to (eV) | ε₁(0) so far | Electrons' worth of strength |
| --- | --- | --- |
| 1 | 1.042 | 0.03 |
| 2 | 1.627 | 1.50 |
| 3 | 1.884 | 3.18 |
| 4 | 2.561 | 11.96 |
| 5 | 3.186 | 25.27 |
| 6 | 3.839 | 45.99 |
| 7 | 4.523 | 76.01 |
| 8 | 4.974 | 102.10 |
| 10 | 5.327 | 130.73 |
| 12 | 5.452 | 146.04 |
| 14 | 5.541 | 161.89 |
| 16 | 5.674 | 193.34 |
| 18 | 5.812 | 235.18 |
| 20 | 5.930 | 278.71 |
| 22 | 5.972 | 297.73 |
| 24 | 5.989 | 306.93 |
| 26 | 5.998 | 312.83 |
| 28 | 6.003 | 316.27 |
| 30 | 6.004 | 317.55 |
| all | 6.010 | 328.35 |

A complete set of bands would give about the cell's 388 electrons, so 60 are missing, all in transitions above 15.06 eV. One electron's strength at the energy ΔE adds (4π e² ħ²/mV)/ΔE² = 0.96 eV²/ΔE² to the static permittivity. So the permittivity here is too low, by at most 60 × 0.96/15.06² = 0.25, and by less as far as those transitions lie higher.

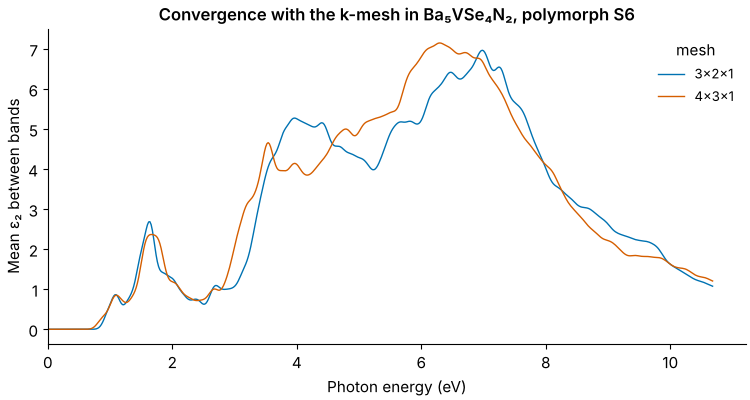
The mean ε₂ of transitions between bands on each k-mesh, as calculated, with no shift and no further smoothing.

#### The gap

The band edges were sought on the finer mesh and in a further run at the held density, at Γ and at the points where the band edges lay without a U. These are VASP's levels in eV round the gap, where the edges and the least direct gap lie.

```
 spin component 1
 k-point     3 :      -0.3750    0.1667    0.0000
  band No.  band energies     occupation
    195       4.6591      1.00000
    196       4.6656      1.00000
    197       5.7505      0.00000
    198       5.8741      0.00000
 spin component 2
 k-point     3 :       0.0000    0.0000    0.0000
  band No.  band energies     occupation
    191       2.8917      1.00000
    192       2.9370      1.00000
    193       5.1923      0.00000
    194       5.2583      0.00000
 spin component 1
 k-point     3 :       0.0000    0.0000    0.0000
  band No.  band energies     occupation
    195       4.4801      1.00000
    196       4.5051      1.00000
    197       5.1983      0.00000
    198       5.2468      0.00000
```

So r²SCAN+rVV10+U has the valence top at (-0.375, 0.167, 0), spin 1 and the conduction bottom at Γ, spin 2, and its gap is 5.1923 − 4.6656 = 0.527 eV. The least direct gap is 0.693 eV, at Γ, spin 1.

A semilocal functional tends to make gaps too narrow, so the levels were calculated again in the hybrid HSE06, with no U. A gap needs fewer k-points than a spectrum does. It was run at 500 eV on a 2×2×1 mesh, with the points where the band edges lay without a U added at no weight where the mesh lacks them. r²SCAN+U was run first with the same settings and no rVV10, to give the starting orbitals and a gap to compare with.

```
 spin component 1
 k-point     1 :       0.0000    0.0000    0.0000
  band No.  band energies     occupation
    195       4.5192      1.00000
    196       4.5551      1.00000
    197       5.2672      0.00000
    198       5.3176      0.00000
 k-point     2 :       0.5000    0.0000    0.0000
  band No.  band energies     occupation
    195       4.6456      1.00000
    196       4.6827      1.00000
    197       5.8870      0.00000
    198       5.9513      0.00000
 k-point     3 :       0.0000    0.5000    0.0000
  band No.  band energies     occupation
    195       4.3620      1.00000
    196       4.4955      1.00000
    197       5.4861      0.00000
    198       5.6679      0.00000
 k-point     4 :       0.5000    0.5000    0.0000
  band No.  band energies     occupation
    195       4.6418      1.00000
    196       4.6606      1.00000
    197       6.2893      0.00000
    198       6.2964      0.00000
 spin component 2
 k-point     1 :       0.0000    0.0000    0.0000
  band No.  band energies     occupation
    191       2.9308      1.00000
    192       2.9749      1.00000
    193       5.2605      0.00000
    194       5.3267      0.00000
 k-point     2 :       0.5000    0.0000    0.0000
  band No.  band energies     occupation
    191       2.9354      1.00000
    192       2.9414      1.00000
    193       5.9050      0.00000
    194       5.9464      0.00000
 k-point     3 :       0.0000    0.5000    0.0000
  band No.  band energies     occupation
    191       2.9183      1.00000
    192       3.1995      1.00000
    193       5.8670      0.00000
    194       5.9019      0.00000
 k-point     4 :       0.5000    0.5000    0.0000
  band No.  band energies     occupation
    191       2.8178      1.00000
    192       2.8239      1.00000
    193       6.4390      0.00000
    194       6.4616      0.00000
```

Its gap is 5.2605 − 4.6827 = 0.578 eV, and its least direct gap among these few points 0.712 eV. The hybrid then took these settings and cycles.

```
ENCUT = 500
NBANDS = 240
ISPIN = 2
GGA = PE
LHFCALC = True
HFSCREEN = 0.20787
PRECFOCK = Fast
```

```
       N       E                     dE             d eps       ncg     rms          rms(c)
DAV:   1    -0.361971745313E+03   -0.36197E+03   -0.16294E+01  5850   0.143E+01    0.549E+00
DAV:   2    -0.362074221744E+03   -0.10248E+00   -0.58070E-01  7575   0.401E+00    0.441E+00
DAV:   3    -0.362062717154E+03    0.11505E-01   -0.82192E-02  6990   0.111E+00    0.334E+00
DAV:   4    -0.362061235055E+03    0.14821E-02   -0.30802E-02  6450   0.573E-01    0.250E+00
DAV:   5    -0.362061530058E+03   -0.29500E-03   -0.86484E-03  5325   0.363E-01    0.187E+00
DAV:   6    -0.362061735759E+03   -0.20570E-03   -0.21879E-03  3495   0.288E-01    0.141E+00
DAV:   7    -0.362061992559E+03   -0.25680E-03   -0.22361E-03  3495   0.297E-01
   1 F= -.36206199E+03 E0= -.36206199E+03  d E =-.369692E-14  mag=     4.0000
```

These are its levels at every point that was run.

```
 spin component 1
 k-point     1 :       0.0000    0.0000    0.0000
  band No.  band energies     occupation
    195       4.1493      1.00000
    196       4.2226      1.00000
    197       5.3815      0.00000
    198       5.4410      0.00000
 k-point     2 :       0.5000    0.0000    0.0000
  band No.  band energies     occupation
    195       4.3085      1.00000
    196       4.3419      1.00000
    197       6.0360      0.00000
    198       6.1054      0.00000
 k-point     3 :       0.0000    0.5000    0.0000
  band No.  band energies     occupation
    195       4.0163      1.00000
    196       4.1816      1.00000
    197       5.6626      0.00000
    198       5.8516      0.00000
 k-point     4 :       0.5000    0.5000    0.0000
  band No.  band energies     occupation
    195       4.2966      1.00000
    196       4.3132      1.00000
    197       6.5227      0.00000
    198       6.5479      0.00000
 spin component 2
 k-point     1 :       0.0000    0.0000    0.0000
  band No.  band energies     occupation
    191       2.5443      1.00000
    192       2.5781      1.00000
    193       5.3776      0.00000
    194       5.4466      0.00000
 k-point     2 :       0.5000    0.0000    0.0000
  band No.  band energies     occupation
    191       2.4520      1.00000
    192       2.4620      1.00000
    193       6.0586      0.00000
    194       6.1068      0.00000
 k-point     3 :       0.0000    0.5000    0.0000
  band No.  band energies     occupation
    191       2.4223      1.00000
    192       2.7600      1.00000
    193       6.0156      0.00000
    194       6.0616      0.00000
 k-point     4 :       0.5000    0.5000    0.0000
  band No.  band energies     occupation
    191       2.2849      1.00000
    192       2.2927      1.00000
    193       6.6671      0.00000
    194       6.6896      0.00000
```

The valence top lies at (0.5, 0, 0) in spin 1 and the conduction bottom at Γ in spin 2, so the gap is 5.3776 − 4.3419 = 1.036 eV. Among these points the least direct gap is 1.159 eV, at Γ. At the same settings the hybrid thus changes the gap by +0.458 eV. Those settings, with no rVV10, a lower cutoff and fewer points, take the gap from r²SCAN+rVV10+U's 0.527 to 0.578 eV, which no error bar here covers. Against the gap of the spectrum's own bands, HSE06's lies 1.0357 − 0.5267 = 0.5090 eV higher. Moving all their empty levels up by that puts their least direct gap at 0.693 + 0.509 = 1.20 eV.

These are the gaps within each spin, from the levels of those two runs.

| Spin | r²SCAN+U (eV) | HSE06 (eV) | Change |
| --- | --- | --- | --- |
| 1 | 0.585 | 1.040 | +0.455 |
| 2 | 2.061 | 2.618 | +0.557 |

For an error bar both were run again on a 1×1×1 mesh. First r²SCAN+U, then HSE06:

```
 spin component 1
 k-point     2 :       0.5000    0.5000    0.0000
  band No.  band energies     occupation
    195       4.8362      1.00000
    196       4.9318      1.00000
    197       6.2682      0.00000
    198       6.3195      0.00000
 spin component 2
 k-point     1 :       0.0000    0.0000    0.0000
  band No.  band energies     occupation
    191       3.2199      1.00000
    192       3.2440      1.00000
    193       5.2420      0.00000
    194       5.3023      0.00000
```

```
 spin component 1
 k-point     2 :       0.5000    0.5000    0.0000
  band No.  band energies     occupation
    195       4.7113      0.00000
    196       4.8427      0.00000
    197       6.4704      0.00000
    198       6.4999      0.00000
 spin component 1
 k-point     1 :       0.0000    0.0000    0.0000
  band No.  band energies     occupation
    195       4.0745      1.00000
    196       4.3313      1.00000
    197       5.4487      0.00000
    198       5.4812      0.00000
```

Filled bands are counted from the number of electrons, so the lower half of each point's levels is filled. VASP prints other occupations for some, since it smears them, and points of no weight don't set its Fermi level.

Here the gaps are 5.2420 − 4.9318 = 0.310 eV and 5.4487 − 4.8427 = 0.606 eV, so the hybrid's change is +0.296 eV. HSE06's gaps on the two meshes differ by |1.0357 − 0.6060| = 0.4297 eV.

Heavy atoms' orbitals make up part of the band edges, so r²SCAN+U was also run with spinors and spin–orbit coupling, self-consistently on a 2×2×1 mesh with the points where the band edges lay without a U added, and with the spins along z. Without the coupling it gave edges that are already printed above. These are the edges with it, where each level holds one electron.

```
 k-point     2 :       0.5000    0.0000    0.0000
  band No.  band energies     occupation
    385       4.6112      1.00000
    386       4.6366      1.00000
    387       4.6432      1.00000
    388       4.6803      1.00000
    389       5.8814      0.00000
    390       5.9002      0.00000
    391       5.9426      0.00000
    392       5.9473      0.00000
 k-point     1 :       0.0000    0.0000    0.0000
  band No.  band energies     occupation
    385       4.1696      1.00000
    386       4.4685      1.00000
    387       4.5152      1.00000
    388       4.5559      1.00000
    389       5.2574      0.00000
    390       5.2629      0.00000
    391       5.3137      0.00000
    392       5.3238      0.00000
```

The gap goes from 5.2605 − 4.6827 = 0.578 eV to 5.2574 − 4.6803 = 0.577 eV, a change of -0.001 eV. Added to HSE06's gap, that gives 1.04 eV. The spectrum below leaves the coupling out.

#### Which transitions are allowed

A transition's oscillator strength along an axis is f = ΔE |r|² / (ħ²/2m), with r the dipole between its two states, read from VASP's file WAVEDER. It is added up over degenerate levels, for one spin. ħ²/2m is 3.810 eV Å². Here and below, physical constants are CODATA's. V1 is the highest filled band and C1 the lowest empty one. Here a transition counts as allowed if f reaches 0.05 along some axis, as forbidden if it stays under 0.001, and as weak in between. These are the lowest at the points of the further run, among those from at most the 11 highest filled bands to at most the 7 lowest empty ones, with r²SCAN+rVV10+U's own energies.

At (0.125, 0.167, 0):

| ΔE (eV) | Spin | From | To | r² along x, y, z (Å²) | f along x | f along y | f along z | Kind |
| --- | --- | --- | --- | --- | --- | --- | --- | --- |
| 0.830 | 1 | V1 (V d 81%) | C1 (V d 44% and Ba d 33%) | 0.0586, 0.2602, 0.0365 | 0.0128 | 0.0567 | 0.0080 | allowed |
| 0.853 | 1 | V2 (V d 82%) | C1 (V d 44% and Ba d 33%) | 0.0918, 0.0143, 0.1012 | 0.0205 | 0.0032 | 0.0227 | weak |
| 0.932 | 1 | V3 (V d 83%) | C1 (V d 44% and Ba d 33%) | 0.7418, 0.0254, 0.0017 | 0.1814 | 0.0062 | 0.0004 | allowed |
| 1.018 | 1 | V1 (V d 81%) | C2 (Ba d 40% and V d 32%) | 0.1221, 0.1165, 0.0383 | 0.0326 | 0.0311 | 0.0102 | weak |
| 1.040 | 1 | V2 (V d 82%) | C2 (Ba d 40% and V d 32%) | 0.1239, 0.0431, 0.2289 | 0.0338 | 0.0118 | 0.0625 | allowed |
| 1.047 | 1 | V1 (V d 81%) | C3 (Ba d 46% and V d 30%) | 0.0124, 0.1324, 0.0082 | 0.0034 | 0.0364 | 0.0022 | weak |
| 1.069 | 1 | V2 (V d 82%) | C3 (Ba d 46% and V d 30%) | 0.0803, 0.0966, 0.0140 | 0.0225 | 0.0271 | 0.0039 | weak |
| 1.072 | 1 | V1 (V d 81%) | C4 (V d 37% and Ba d 35%) | 0.0250, 0.1014, 0.0115 | 0.0070 | 0.0285 | 0.0032 | weak |
| 1.095 | 1 | V2 (V d 82%) | C4 (V d 37% and Ba d 35%) | 0.2467, 0.1503, 0.0311 | 0.0709 | 0.0432 | 0.0089 | allowed |
| 1.111 | 1 | V1 (V d 81%) | C5 (Ba d 52% and V d 22%) | 0.0194, 0.0170, 0.0035 | 0.0057 | 0.0050 | 0.0010 | weak |
| 1.119 | 1 | V3 (V d 83%) | C2 (Ba d 40% and V d 32%) | 0.0046, 0.0010, 0.0246 | 0.0013 | 0.0003 | 0.0072 | weak |
| 1.133 | 1 | V2 (V d 82%) | C5 (Ba d 52% and V d 22%) | 0.0562, 0.0397, 0.0055 | 0.0167 | 0.0118 | 0.0016 | weak |

At (0.5, 0.5, 0):

| ΔE (eV) | Spin | From | To | r² along x, y, z (Å²) | f along x | f along y | f along z | Kind |
| --- | --- | --- | --- | --- | --- | --- | --- | --- |
| 1.626 | 1 | V1 (V d 85%) | C1 (V d 61% and N p 26%) | 2.6281, 0.0061, 0.0004 | 1.1217 | 0.0026 | 0.0001 | allowed |
| 1.643 | 1 | V1 (V d 85%) | C2 (V d 69% and N p 21%) | 0.1699, 0.1381, 0.0211 | 0.0733 | 0.0595 | 0.0091 | allowed |
| 1.647 | 1 | V2 (V d 84%) | C1 (V d 61% and N p 26%) | 0.0676, 0.9522, 0.0060 | 0.0292 | 0.4116 | 0.0026 | allowed |
| 1.657 | 1 | V1 (V d 85%) | C3 (V d 62% and N p 25%) | 0.0257, 0.8043, 0.0022 | 0.0112 | 0.3499 | 0.0009 | allowed |
| 1.664 | 1 | V2 (V d 84%) | C2 (V d 69% and N p 21%) | 0.1295, 0.0295, 0.0001 | 0.0566 | 0.0129 | 0.0000 | allowed |
| 1.664 | 1 | V3 (V d 83%) | C1 (V d 61% and N p 26%) | 0.0013, 0.0110, 0.0213 | 0.0006 | 0.0048 | 0.0093 | weak |
| 1.673 | 1 | V1 (V d 85%) | C4 (V d 70% and N p 21%) | 0.0003, 0.0001, 0.0002 | 0.0001 | 0.0001 | 0.0001 | forbidden |
| 1.678 | 1 | V2 (V d 84%) | C3 (V d 62% and N p 25%) | 2.4065, 0.0199, 0.0000 | 1.0600 | 0.0088 | 0.0000 | allowed |
| 1.681 | 1 | V3 (V d 83%) | C2 (V d 69% and N p 21%) | 0.0061, 0.1578, 0.3813 | 0.0027 | 0.0696 | 0.1682 | allowed |
| 1.694 | 1 | V2 (V d 84%) | C4 (V d 70% and N p 21%) | 0.0018, 0.0000, 0.0199 | 0.0008 | 0.0000 | 0.0089 | weak |
| 1.695 | 1 | V3 (V d 83%) | C3 (V d 62% and N p 25%) | 0.0038, 0.0110, 0.0635 | 0.0017 | 0.0049 | 0.0283 | weak |
| 1.696 | 1 | V4 (V d 83%) | C1 (V d 61% and N p 26%) | 0.1133, 0.0080, 0.0133 | 0.0504 | 0.0036 | 0.0059 | allowed |

At Γ:

| ΔE (eV) | Spin | From | To | r² along x, y, z (Å²) | f along x | f along y | f along z | Kind |
| --- | --- | --- | --- | --- | --- | --- | --- | --- |
| 0.693 | 1 | V1 (V d 81%) | C1 (Ba d 73% and Se d 12%) | 0.0001, 0.1186, 0.0315 | 0.0000 | 0.0216 | 0.0057 | weak |
| 0.718 | 1 | V2 (V d 81% and Se p 12%) | C1 (Ba d 73% and Se d 12%) | 0.1612, 0.0138, 0.0693 | 0.0304 | 0.0026 | 0.0131 | weak |
| 0.742 | 1 | V1 (V d 81%) | C2 (Ba d 48% and V d 29%) | 0.0402, 0.6523, 0.1623 | 0.0078 | 0.1270 | 0.0316 | allowed |
| 0.767 | 1 | V2 (V d 81% and Se p 12%) | C2 (Ba d 48% and V d 29%) | 0.8507, 0.0122, 0.0023 | 0.1712 | 0.0024 | 0.0005 | allowed |
| 0.774 | 1 | V1 (V d 81%) | C3 (Ba d 71%, V d 11% and Se d 11%) | 0.0022, 0.0364, 0.0176 | 0.0004 | 0.0074 | 0.0036 | weak |
| 0.782 | 1 | V3 (V d 86%) | C1 (Ba d 73% and Se d 12%) | 0.0025, 0.0223, 0.0213 | 0.0005 | 0.0046 | 0.0044 | weak |
| 0.785 | 1 | V1 (V d 81%) | C4 (Ba d 42% and V d 34%) | 0.0004, 0.2198, 0.0239 | 0.0001 | 0.0453 | 0.0049 | weak |
| 0.799 | 1 | V2 (V d 81% and Se p 12%) | C3 (Ba d 71%, V d 11% and Se d 11%) | 0.0441, 0.0013, 0.0611 | 0.0092 | 0.0003 | 0.0128 | weak |
| 0.810 | 1 | V2 (V d 81% and Se p 12%) | C4 (Ba d 42% and V d 34%) | 0.2384, 0.0009, 0.0003 | 0.0507 | 0.0002 | 0.0001 | allowed |
| 0.831 | 1 | V3 (V d 86%) | C2 (Ba d 48% and V d 29%) | 0.0025, 0.0289, 0.1236 | 0.0006 | 0.0063 | 0.0269 | weak |
| 0.863 | 1 | V3 (V d 86%) | C3 (Ba d 71%, V d 11% and Se d 11%) | 0.0000, 0.0093, 0.0025 | 0.0000 | 0.0021 | 0.0006 | weak |
| 0.874 | 1 | V3 (V d 86%) | C4 (Ba d 42% and V d 34%) | 0.0043, 0.0091, 0.0167 | 0.0010 | 0.0021 | 0.0038 | weak |

The lowest transition, at Γ, goes from V d 81% to Ba d 73% and Se d 12%. It is weak, with f = 0.022 along y. The lowest allowed one at the points listed lies 0.049 eV higher, at Γ.

#### The spectrum

These are rows of VASP's imaginary part, every 0.1 eV and then every 0.5, on the 4×3×1 mesh, from just under the gap, before any shift.

```
  frequency dependent IMAGINARY DIELECTRIC FUNCTION (independent particle, no local field effects) density-density
     E(ev)      X         Y         Z
    0.400000    0.000000    0.000000    0.000000
    0.500000    0.000002    0.000004    0.000001
    0.600000    0.000435    0.000985    0.000238
    0.700000    0.020774    0.037645    0.011506
    0.800000    0.206950    0.200599    0.080122
    0.900000    0.653953    0.220572    0.119746
    1.000000    0.990533    0.532876    0.286007
    1.100000    1.156155    0.962024    0.473206
    1.200000    0.923918    0.695715    0.529049
    1.300000    0.812472    0.707567    0.624996
    1.400000    1.184475    0.680943    0.955690
    1.500000    3.197513    0.602895    0.998614
    1.600000    4.916067    1.101502    0.938188
    1.700000    4.386619    1.682705    1.012243
    1.800000    4.120885    1.227227    1.155746
    1.900000    2.655623    0.714683    0.960833
    2.000000    2.001309    0.677779    0.865762
    2.100000    1.840706    0.652173    0.748948
    2.200000    1.311162    0.606068    0.652952
    2.300000    1.008550    0.684366    0.597308
    2.400000    0.982971    0.607383    0.537959
    2.500000    1.029078    0.587503    0.625172
    2.600000    1.262652    0.596396    0.872994
    2.700000    1.265739    0.665823    1.055685
    2.800000    0.920090    0.835045    1.300801
    2.900000    1.317577    1.375726    1.585883
    3.000000    2.145845    2.095822    1.918781
    3.100000    2.806026    2.792684    2.463288
    3.200000    3.217831    3.201969    2.944846
    3.300000    3.314309    3.430904    3.207385
    3.400000    3.584295    3.983978    3.900389
    3.500000    4.453546    4.368399    4.839976
    3.600000    4.775812    3.932383    4.616592
    3.700000    4.407588    3.485511    4.083268
    3.800000    3.916807    3.643638    4.287080
    3.900000    3.955044    3.637887    4.612283
    4.000000    3.955086    3.720587    4.664300
    4.100000    3.708222    3.594107    4.386692
    4.200000    3.470151    3.525641    4.615021
    4.300000    3.249335    3.717404    5.080895
    4.400000    3.269734    4.085437    5.218307
    4.500000    3.505967    4.426988    5.307731
    4.600000    3.781304    4.914996    5.476544
    4.700000    3.973767    5.517227    5.314257
    4.800000    4.044711    5.633810    5.319167
    4.900000    3.765277    5.384208    5.374835
    5.000000    3.784158    5.380175    5.613561
    5.100000    4.144132    5.461465    5.865101
    5.200000    4.362447    5.580077    5.757025
    5.300000    4.246765    5.874911    5.703357
    5.400000    4.127800    6.099493    5.787607
    5.500000    4.130016    6.105785    6.003128
    5.600000    4.461248    6.010977    6.007733
    5.700000    5.700682    6.056334    6.015073
    5.800000    6.870467    6.096938    6.110868
    5.900000    6.896935    6.563459    6.231827
    6.000000    6.717175    7.185606    6.543862
    6.100000    6.986636    7.452102    6.573856
    6.200000    7.251736    7.517271    6.431936
    6.300000    7.342728    7.576789    6.507270
    6.400000    7.392241    7.289661    6.606134
    6.500000    7.460142    6.809155    6.665378
    6.600000    7.630423    6.625456    6.339585
    6.700000    7.785425    6.868608    6.069824
    6.800000    8.066452    6.660873    5.746648
    6.900000    8.556810    6.233693    5.519780
    7.000000    8.032904    6.183523    5.708982
    7.100000    6.972826    6.166304    5.879422
    7.200000    6.567840    5.954191    5.807100
    7.300000    6.265542    5.711179    5.610441
    7.400000    5.965742    5.463925    5.119454
    7.500000    5.743181    5.065040    4.739742
    7.600000    5.480879    4.659779    4.600297
    7.700000    5.273597    4.252975    4.507814
    7.800000    5.169847    3.903229    4.399548
    7.900000    5.034481    3.625786    4.197963
    8.000000    4.723415    3.500397    4.096801
    8.100000    4.391659    3.416939    4.041542
    8.200000    3.980395    3.265625    3.707572
    8.300000    3.570113    3.013526    3.406173
    8.400000    3.209488    2.739850    3.288462
    8.500000    2.980519    2.581973    3.158939
    8.600000    2.850509    2.431254    2.919005
    8.700000    2.739787    2.330494    2.589896
    8.800000    2.625651    2.214097    2.418575
    8.900000    2.417737    2.109195    2.303873
    9.000000    2.230889    2.230738    2.184989
    9.100000    2.024690    2.258862    2.102080
    9.200000    1.920565    2.025263    1.973602
    9.300000    1.868348    1.791290    1.891846
    9.400000    1.846624    1.729735    1.942579
    9.500000    1.857331    1.732495    1.910914
    9.600000    1.844136    1.774041    1.831761
    9.700000    1.800895    1.813979    1.799823
    9.800000    1.764512    1.820466    1.792954
    9.900000    1.732759    1.753629    1.730262
   10.000000    1.660978    1.593932    1.619990
   10.100000    1.626313    1.442098    1.567762
   10.200000    1.669375    1.354573    1.538718
   10.300000    1.682970    1.236252    1.456546
   10.400000    1.623920    1.104983    1.345918
   10.500000    1.548222    1.071606    1.297240
   10.600000    1.442070    1.064486    1.283108
   11.000000    1.132738    0.961345    1.039489
   11.500000    0.723286    0.811459    0.861471
   12.000000    0.555428    0.685952    0.726732
   12.500000    0.673354    0.854390    0.894235
   13.000000    0.785795    1.002736    1.097129
   13.500000    0.818034    1.308939    1.021945
   14.000000    0.904801    1.192647    1.112475
   14.500000    1.338787    1.466025    1.449857
   15.000000    1.669140    1.692251    1.715897
```

Every transition under 30 eV was moved up by the 0.509 eV that brings the gap to HSE06's, with its dipole kept, and ε₁ was found again. That takes the mean static permittivity from 6.01 to 5.48, with principal values from 5.26 to 5.84.

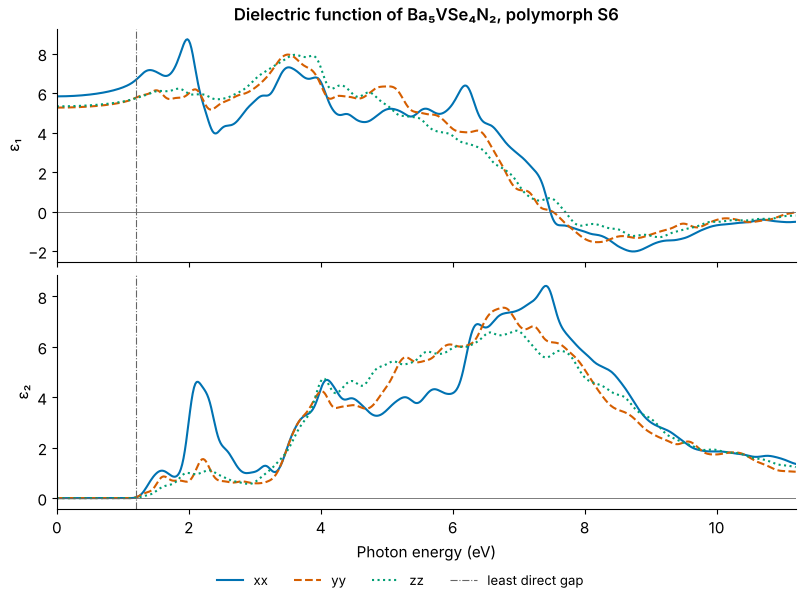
The real (top) and imaginary (bottom) diagonal parts of the dielectric tensor from independent transitions in r²SCAN+rVV10+U, moved up by 0.51 eV to HSE06's gap, smoothed by 0.05 eV.

The table gives the tensor that results, in the axes above, each value as a mean over 0.02 eV. The complex index is n + ik = √ε, the absorption coefficient is α = 4πk/λ, and the reflectance face on is |(√ε − 1)/(√ε + 1)|². In the table n, k and α are those of the mean of the tensor's diagonal, and R is the mean over its three principal polarisations.

| Energy (eV) | ε₁ xx | ε₁ yy | ε₁ zz | ε₁ xy | ε₁ xz | ε₁ yz | ε₂ xx | ε₂ yy | ε₂ zz | ε₂ xy | ε₂ xz | ε₂ yz | n | k | α (1/µm) | R (%) |
| --- | --- | --- | --- | --- | --- | --- | --- | --- | --- | --- | --- | --- | --- | --- | --- | --- |
| 0.0 | 5.84 | 5.27 | 5.33 | 0.00 | 0.00 | -0.03 | 0.00 | 0.00 | 0.00 | 0.00 | 0.00 | 0.00 | 2.340 | 0.000 | 0.00 | 16.1 |
| 0.3 | 5.87 | 5.29 | 5.35 | 0.00 | 0.00 | -0.03 | 0.00 | 0.00 | 0.00 | 0.00 | 0.00 | 0.00 | 2.345 | 0.000 | 0.00 | 16.2 |
| 0.4 | 5.89 | 5.30 | 5.36 | 0.00 | 0.00 | -0.03 | 0.00 | 0.00 | 0.00 | 0.00 | 0.00 | 0.00 | 2.349 | 0.000 | 0.00 | 16.2 |
| 0.5 | 5.93 | 5.32 | 5.38 | 0.00 | 0.00 | -0.03 | 0.00 | 0.00 | 0.00 | 0.00 | 0.00 | 0.00 | 2.354 | 0.000 | 0.00 | 16.3 |
| 0.6 | 5.97 | 5.35 | 5.41 | 0.00 | 0.00 | -0.03 | 0.00 | 0.00 | 0.00 | 0.00 | 0.00 | 0.00 | 2.361 | 0.000 | 0.00 | 16.4 |
| 0.7 | 6.02 | 5.38 | 5.44 | 0.00 | 0.00 | -0.03 | 0.00 | 0.00 | 0.00 | 0.00 | 0.00 | 0.00 | 2.369 | 0.000 | 0.00 | 16.5 |
| 0.8 | 6.09 | 5.42 | 5.47 | 0.00 | 0.00 | -0.03 | 0.00 | 0.00 | 0.00 | 0.00 | 0.00 | 0.00 | 2.379 | 0.000 | 0.00 | 16.6 |
| 0.9 | 6.18 | 5.47 | 5.52 | 0.00 | 0.00 | -0.03 | 0.00 | 0.00 | 0.00 | 0.00 | 0.00 | 0.00 | 2.392 | 0.000 | 0.00 | 16.8 |
| 1.0 | 6.28 | 5.54 | 5.57 | -0.01 | 0.00 | -0.03 | 0.00 | 0.00 | 0.00 | 0.00 | 0.00 | 0.00 | 2.408 | 0.000 | 0.00 | 17.0 |
| 1.1 | 6.43 | 5.63 | 5.64 | -0.01 | 0.00 | -0.04 | 0.00 | 0.00 | 0.00 | 0.00 | 0.00 | 0.00 | 2.429 | 0.000 | 0.00 | 17.3 |
| 1.2 | 6.66 | 5.77 | 5.74 | -0.01 | 0.01 | -0.05 | 0.00 | 0.00 | 0.00 | 0.00 | 0.00 | 0.00 | 2.461 | 0.000 | 0.00 | 17.8 |
| 1.3 | 7.01 | 5.91 | 5.86 | 0.00 | 0.01 | -0.05 | 0.17 | 0.17 | 0.07 | -0.01 | 0.01 | -0.04 | 2.502 | 0.027 | 0.36 | 18.4 |
| 1.4 | 7.21 | 5.95 | 5.95 | 0.00 | 0.00 | -0.02 | 0.62 | 0.24 | 0.12 | 0.01 | 0.01 | -0.04 | 2.524 | 0.065 | 0.92 | 18.7 |
| 1.5 | 7.10 | 6.22 | 6.11 | -0.03 | 0.00 | -0.03 | 0.98 | 0.48 | 0.26 | -0.01 | 0.00 | -0.06 | 2.548 | 0.112 | 1.71 | 19.1 |
| 1.6 | 6.88 | 5.94 | 6.10 | 0.00 | 0.00 | 0.05 | 1.13 | 0.94 | 0.46 | -0.04 | 0.00 | -0.13 | 2.518 | 0.168 | 2.72 | 18.8 |
| 1.7 | 6.86 | 5.65 | 6.09 | 0.04 | 0.01 | 0.19 | 0.95 | 0.73 | 0.52 | 0.01 | 0.02 | -0.04 | 2.494 | 0.147 | 2.54 | 18.4 |
| 1.8 | 7.33 | 5.78 | 6.22 | -0.03 | -0.03 | 0.16 | 0.79 | 0.69 | 0.60 | 0.04 | 0.04 | 0.15 | 2.542 | 0.136 | 2.48 | 19.0 |
| 1.9 | 8.28 | 5.75 | 6.22 | -0.04 | -0.06 | -0.01 | 1.14 | 0.69 | 0.94 | -0.02 | -0.02 | 0.15 | 2.604 | 0.177 | 3.41 | 19.8 |
| 2.0 | 9.04 | 5.97 | 5.93 | -0.03 | 0.00 | 0.05 | 3.06 | 0.61 | 1.02 | -0.04 | -0.06 | 0.07 | 2.658 | 0.294 | 5.96 | 20.8 |
| 2.1 | 7.14 | 6.30 | 5.93 | 0.02 | 0.04 | 0.07 | 4.85 | 1.04 | 0.93 | -0.09 | -0.02 | 0.17 | 2.579 | 0.440 | 9.37 | 21.0 |
| 2.2 | 5.61 | 5.80 | 5.95 | 0.11 | 0.00 | 0.02 | 4.39 | 1.68 | 1.01 | 0.00 | 0.01 | 0.24 | 2.453 | 0.481 | 10.73 | 19.9 |
| 2.3 | 4.55 | 5.09 | 5.84 | 0.02 | 0.01 | -0.14 | 4.11 | 1.28 | 1.15 | 0.09 | -0.01 | 0.29 | 2.320 | 0.470 | 10.96 | 18.3 |
| 2.4 | 3.78 | 5.25 | 5.66 | -0.05 | -0.01 | -0.21 | 2.79 | 0.74 | 1.00 | 0.02 | 0.01 | 0.14 | 2.239 | 0.337 | 8.20 | 16.3 |
| 2.5 | 4.29 | 5.52 | 5.71 | -0.02 | 0.03 | -0.18 | 2.04 | 0.67 | 0.87 | -0.04 | -0.03 | 0.15 | 2.289 | 0.261 | 6.61 | 16.2 |
| 2.6 | 4.35 | 5.63 | 5.77 | 0.04 | 0.04 | -0.28 | 1.86 | 0.64 | 0.74 | -0.02 | 0.07 | 0.12 | 2.303 | 0.234 | 6.18 | 16.2 |
| 2.7 | 4.44 | 5.83 | 5.95 | 0.01 | -0.08 | -0.29 | 1.37 | 0.60 | 0.66 | 0.03 | 0.03 | -0.02 | 2.333 | 0.188 | 5.14 | 16.3 |
| 2.8 | 4.85 | 5.94 | 6.10 | -0.01 | 0.00 | -0.19 | 1.02 | 0.69 | 0.61 | 0.00 | -0.05 | -0.10 | 2.378 | 0.163 | 4.62 | 16.8 |
| 2.9 | 5.30 | 6.04 | 6.35 | 0.02 | 0.01 | -0.11 | 0.98 | 0.62 | 0.55 | 0.00 | 0.02 | -0.05 | 2.432 | 0.147 | 4.33 | 17.6 |
| 3.0 | 5.58 | 6.25 | 6.70 | 0.00 | -0.02 | -0.11 | 1.03 | 0.58 | 0.61 | 0.02 | -0.01 | -0.01 | 2.491 | 0.149 | 4.52 | 18.4 |
| 3.1 | 5.93 | 6.53 | 6.98 | -0.01 | 0.00 | -0.16 | 1.22 | 0.59 | 0.84 | 0.02 | -0.01 | 0.01 | 2.551 | 0.173 | 5.44 | 19.3 |
| 3.2 | 5.80 | 6.87 | 7.17 | -0.02 | 0.01 | -0.16 | 1.31 | 0.66 | 1.04 | 0.00 | -0.01 | -0.07 | 2.579 | 0.195 | 6.31 | 19.7 |
| 3.3 | 6.25 | 7.33 | 7.40 | -0.02 | 0.00 | -0.06 | 0.94 | 0.81 | 1.29 | -0.01 | 0.02 | -0.01 | 2.651 | 0.191 | 6.38 | 20.6 |
| 3.4 | 7.02 | 7.81 | 7.57 | 0.00 | -0.03 | -0.17 | 1.27 | 1.32 | 1.57 | -0.04 | -0.01 | 0.09 | 2.744 | 0.252 | 8.70 | 22.0 |
| 3.5 | 7.37 | 7.99 | 7.81 | 0.04 | 0.01 | -0.29 | 2.09 | 2.04 | 1.88 | 0.00 | -0.02 | 0.01 | 2.802 | 0.357 | 12.68 | 23.1 |
| 3.6 | 7.20 | 7.84 | 7.98 | 0.01 | 0.01 | -0.27 | 2.73 | 2.72 | 2.41 | 0.00 | 0.01 | -0.16 | 2.809 | 0.466 | 17.02 | 23.7 |
| 3.7 | 6.93 | 7.49 | 7.86 | 0.04 | -0.02 | -0.10 | 3.19 | 3.18 | 2.92 | 0.01 | 0.03 | -0.14 | 2.782 | 0.557 | 20.87 | 23.9 |
| 3.8 | 6.68 | 7.30 | 7.81 | 0.01 | -0.06 | -0.16 | 3.31 | 3.41 | 3.20 | 0.07 | -0.05 | 0.02 | 2.761 | 0.599 | 23.06 | 23.9 |
| 3.9 | 6.80 | 7.09 | 7.97 | -0.06 | 0.04 | -0.36 | 3.53 | 3.91 | 3.80 | 0.04 | -0.05 | -0.03 | 2.782 | 0.673 | 26.59 | 24.6 |
| 4.0 | 6.71 | 6.47 | 7.37 | -0.06 | 0.03 | -0.43 | 4.39 | 4.33 | 4.78 | -0.02 | -0.05 | -0.27 | 2.743 | 0.820 | 33.23 | 25.2 |
| 4.1 | 5.68 | 5.66 | 6.27 | -0.01 | 0.12 | -0.25 | 4.79 | 4.01 | 4.67 | -0.05 | 0.04 | -0.50 | 2.575 | 0.872 | 36.24 | 23.9 |
| 4.2 | 5.04 | 5.80 | 6.22 | 0.01 | -0.05 | -0.02 | 4.42 | 3.50 | 4.09 | -0.02 | 0.12 | -0.48 | 2.514 | 0.796 | 33.90 | 22.6 |
| 4.3 | 4.83 | 5.87 | 6.44 | 0.03 | -0.07 | 0.12 | 3.96 | 3.65 | 4.27 | -0.02 | -0.04 | -0.38 | 2.517 | 0.786 | 34.27 | 22.5 |
| 4.4 | 5.01 | 5.84 | 6.27 | 0.01 | 0.03 | 0.11 | 3.91 | 3.64 | 4.59 | 0.05 | -0.04 | -0.29 | 2.520 | 0.803 | 35.81 | 22.7 |
| 4.5 | 4.73 | 5.76 | 5.88 | -0.04 | 0.05 | 0.15 | 3.99 | 3.71 | 4.68 | -0.01 | 0.01 | -0.32 | 2.480 | 0.832 | 37.95 | 22.5 |
| 4.6 | 4.55 | 5.70 | 5.78 | 0.00 | 0.00 | 0.33 | 3.75 | 3.61 | 4.41 | -0.01 | 0.06 | -0.29 | 2.447 | 0.802 | 37.37 | 21.9 |
| 4.7 | 4.52 | 5.89 | 6.07 | -0.01 | -0.05 | 0.40 | 3.49 | 3.52 | 4.56 | -0.03 | 0.00 | -0.04 | 2.470 | 0.781 | 37.19 | 21.9 |
| 4.8 | 4.71 | 6.19 | 5.96 | 0.03 | 0.00 | 0.28 | 3.26 | 3.68 | 5.04 | -0.02 | -0.01 | 0.15 | 2.501 | 0.798 | 38.84 | 22.3 |
| 4.9 | 5.00 | 6.34 | 5.59 | 0.02 | -0.02 | 0.09 | 3.27 | 4.06 | 5.23 | 0.03 | 0.02 | 0.20 | 2.517 | 0.832 | 41.30 | 22.9 |
| 5.0 | 5.20 | 6.33 | 5.41 | -0.02 | -0.04 | -0.03 | 3.48 | 4.41 | 5.30 | 0.01 | -0.02 | 0.10 | 2.530 | 0.869 | 44.02 | 23.4 |
| 5.1 | 5.21 | 6.35 | 5.11 | -0.02 | -0.01 | 0.02 | 3.75 | 4.86 | 5.47 | -0.01 | -0.05 | 0.04 | 2.533 | 0.927 | 47.91 | 24.1 |
| 5.2 | 5.11 | 6.02 | 4.83 | 0.01 | 0.05 | -0.02 | 3.94 | 5.45 | 5.31 | -0.05 | -0.03 | 0.13 | 2.505 | 0.979 | 51.58 | 24.3 |
| 5.3 | 4.88 | 5.37 | 4.85 | 0.05 | 0.03 | -0.16 | 4.04 | 5.64 | 5.31 | 0.01 | 0.02 | 0.04 | 2.462 | 1.015 | 54.52 | 24.3 |
| 5.4 | 4.78 | 5.04 | 4.77 | -0.01 | 0.01 | -0.02 | 3.80 | 5.41 | 5.38 | 0.02 | 0.02 | -0.09 | 2.423 | 1.004 | 54.95 | 23.8 |
| 5.5 | 5.11 | 5.03 | 4.77 | 0.02 | 0.00 | 0.06 | 3.76 | 5.38 | 5.60 | 0.00 | 0.01 | 0.07 | 2.445 | 1.005 | 56.03 | 24.1 |
| 5.6 | 5.25 | 4.93 | 4.41 | -0.01 | -0.02 | -0.10 | 4.11 | 5.46 | 5.85 | 0.04 | 0.03 | 0.16 | 2.444 | 1.052 | 59.73 | 24.7 |
| 5.7 | 5.06 | 4.93 | 4.12 | -0.05 | -0.03 | -0.28 | 4.36 | 5.56 | 5.76 | 0.01 | -0.01 | 0.05 | 2.422 | 1.078 | 62.30 | 24.9 |
| 5.8 | 4.91 | 4.82 | 4.03 | -0.04 | 0.00 | -0.23 | 4.27 | 5.86 | 5.71 | -0.04 | -0.01 | -0.14 | 2.406 | 1.096 | 64.45 | 24.9 |
| 5.9 | 5.06 | 4.52 | 3.99 | 0.03 | -0.02 | -0.16 | 4.13 | 6.09 | 5.77 | -0.06 | -0.03 | -0.19 | 2.400 | 1.111 | 66.43 | 25.1 |
| 6.0 | 5.42 | 4.16 | 3.87 | 0.05 | 0.02 | -0.06 | 4.13 | 6.10 | 5.99 | 0.01 | -0.03 | -0.21 | 2.399 | 1.126 | 68.50 | 25.5 |
| 6.1 | 6.05 | 4.04 | 3.54 | 0.03 | 0.02 | -0.04 | 4.41 | 5.99 | 6.02 | 0.01 | 0.00 | -0.15 | 2.414 | 1.134 | 70.09 | 25.9 |
| 6.2 | 6.54 | 4.01 | 3.46 | 0.00 | 0.01 | -0.07 | 5.54 | 6.05 | 5.98 | 0.05 | 0.01 | -0.20 | 2.466 | 1.187 | 74.62 | 27.0 |
| 6.3 | 5.82 | 4.03 | 3.37 | -0.05 | 0.01 | 0.04 | 6.80 | 6.12 | 6.10 | 0.01 | 0.00 | -0.29 | 2.463 | 1.287 | 82.15 | 27.9 |
| 6.4 | 4.76 | 4.15 | 3.25 | -0.04 | 0.00 | 0.20 | 6.94 | 6.52 | 6.24 | -0.04 | 0.01 | -0.15 | 2.426 | 1.353 | 87.78 | 28.5 |
| 6.5 | 4.45 | 3.81 | 3.03 | 0.03 | 0.01 | 0.10 | 6.71 | 7.13 | 6.52 | -0.08 | -0.02 | 0.00 | 2.400 | 1.413 | 93.10 | 29.3 |
| 6.6 | 4.37 | 3.21 | 2.51 | 0.07 | 0.04 | 0.04 | 6.94 | 7.42 | 6.59 | 0.01 | 0.00 | -0.03 | 2.357 | 1.482 | 99.13 | 30.1 |
| 6.7 | 3.96 | 2.64 | 2.30 | 0.02 | 0.01 | -0.02 | 7.25 | 7.52 | 6.43 | 0.02 | 0.06 | -0.02 | 2.305 | 1.533 | 104.09 | 30.6 |
| 6.8 | 3.50 | 2.03 | 2.10 | 0.03 | -0.04 | -0.01 | 7.35 | 7.59 | 6.50 | 0.04 | 0.02 | -0.12 | 2.251 | 1.588 | 109.43 | 31.3 |
| 6.9 | 3.17 | 1.35 | 1.86 | -0.02 | -0.03 | 0.06 | 7.37 | 7.31 | 6.58 | 0.04 | -0.02 | -0.08 | 2.183 | 1.624 | 113.58 | 31.8 |
| 7.0 | 2.89 | 1.07 | 1.36 | -0.03 | 0.02 | 0.05 | 7.45 | 6.84 | 6.68 | 0.01 | -0.03 | -0.05 | 2.120 | 1.649 | 117.00 | 32.1 |
| 7.1 | 2.61 | 1.09 | 0.90 | -0.01 | 0.03 | 0.03 | 7.62 | 6.64 | 6.38 | -0.02 | 0.03 | -0.03 | 2.071 | 1.661 | 119.50 | 32.3 |
| 7.2 | 2.23 | 0.90 | 0.67 | 0.02 | -0.03 | 0.03 | 7.77 | 6.86 | 6.09 | 0.00 | 0.04 | -0.02 | 2.036 | 1.696 | 123.79 | 32.8 |
| 7.3 | 1.89 | 0.26 | 0.54 | 0.00 | -0.05 | -0.01 | 8.04 | 6.70 | 5.77 | 0.02 | -0.03 | 0.04 | 1.974 | 1.732 | 128.13 | 33.5 |
| 7.4 | 1.06 | 0.11 | 0.62 | -0.03 | 0.03 | -0.14 | 8.53 | 6.25 | 5.53 | 0.00 | -0.05 | -0.01 | 1.923 | 1.760 | 132.03 | 33.8 |
| 7.5 | -0.34 | 0.05 | 0.73 | -0.01 | 0.06 | -0.14 | 8.13 | 6.18 | 5.67 | -0.02 | 0.02 | -0.16 | 1.845 | 1.805 | 137.21 | 34.7 |
| 7.6 | -0.73 | -0.22 | 0.41 | 0.02 | 0.00 | -0.04 | 7.03 | 6.16 | 5.87 | -0.01 | 0.06 | -0.22 | 1.757 | 1.808 | 139.26 | 35.2 |
| 7.7 | -0.69 | -0.58 | 0.02 | 0.00 | -0.05 | 0.05 | 6.59 | 5.98 | 5.82 | 0.00 | 0.05 | -0.19 | 1.692 | 1.811 | 141.33 | 35.7 |
| 7.8 | -0.79 | -0.84 | -0.43 | 0.01 | -0.07 | 0.07 | 6.29 | 5.73 | 5.64 | -0.03 | -0.01 | -0.13 | 1.618 | 1.818 | 143.76 | 36.3 |
| 7.9 | -0.92 | -1.13 | -0.73 | 0.04 | -0.04 | 0.00 | 6.00 | 5.49 | 5.17 | 0.00 | -0.04 | -0.13 | 1.534 | 1.810 | 144.91 | 36.7 |
| 8.0 | -1.00 | -1.39 | -0.69 | 0.02 | -0.01 | 0.05 | 5.77 | 5.11 | 4.76 | 0.04 | -0.06 | -0.22 | 1.464 | 1.781 | 144.39 | 36.6 |
| 8.1 | -1.15 | -1.52 | -0.61 | 0.00 | 0.03 | 0.13 | 5.51 | 4.70 | 4.60 | 0.05 | -0.05 | -0.20 | 1.407 | 1.753 | 143.95 | 36.5 |
| 8.2 | -1.17 | -1.55 | -0.65 | -0.05 | 0.03 | 0.17 | 5.29 | 4.29 | 4.53 | 0.03 | -0.01 | -0.15 | 1.363 | 1.726 | 143.46 | 36.4 |
| 8.3 | -1.28 | -1.52 | -0.77 | -0.05 | 0.01 | 0.21 | 5.18 | 3.94 | 4.42 | -0.04 | -0.02 | -0.13 | 1.318 | 1.711 | 143.95 | 36.6 |
| 8.4 | -1.49 | -1.38 | -0.87 | 0.02 | 0.05 | 0.26 | 5.05 | 3.64 | 4.21 | -0.05 | -0.02 | -0.04 | 1.271 | 1.692 | 144.03 | 36.7 |
| 8.5 | -1.75 | -1.25 | -0.86 | 0.05 | 0.06 | 0.18 | 4.76 | 3.50 | 4.09 | 0.01 | 0.04 | 0.07 | 1.230 | 1.674 | 144.21 | 36.7 |
| 8.6 | -1.91 | -1.23 | -1.05 | 0.01 | -0.01 | 0.09 | 4.42 | 3.42 | 4.05 | 0.04 | 0.06 | 0.03 | 1.185 | 1.673 | 145.84 | 37.3 |
| 8.7 | -2.03 | -1.30 | -1.25 | -0.04 | -0.01 | 0.15 | 4.02 | 3.28 | 3.74 | 0.03 | 0.02 | 0.01 | 1.109 | 1.660 | 146.34 | 38.3 |
| 8.8 | -2.01 | -1.35 | -1.21 | -0.03 | -0.01 | 0.11 | 3.60 | 3.04 | 3.43 | -0.01 | 0.02 | 0.09 | 1.040 | 1.614 | 143.96 | 38.5 |
| 8.9 | -1.88 | -1.28 | -1.15 | -0.02 | -0.03 | 0.03 | 3.24 | 2.76 | 3.30 | -0.02 | 0.01 | 0.05 | 0.995 | 1.557 | 140.49 | 37.9 |
| 9.0 | -1.70 | -1.15 | -1.22 | 0.02 | -0.02 | 0.02 | 3.00 | 2.59 | 3.17 | -0.03 | -0.01 | 0.01 | 0.965 | 1.513 | 138.01 | 37.2 |
| 9.1 | -1.55 | -1.05 | -1.30 | 0.01 | 0.00 | 0.05 | 2.86 | 2.45 | 2.94 | 0.02 | -0.02 | -0.05 | 0.933 | 1.474 | 135.99 | 36.8 |
| 9.2 | -1.47 | -0.95 | -1.27 | -0.02 | 0.01 | 0.12 | 2.75 | 2.34 | 2.62 | 0.01 | 0.00 | -0.01 | 0.899 | 1.427 | 133.09 | 36.1 |
| 9.3 | -1.46 | -0.87 | -1.09 | -0.01 | 0.00 | 0.09 | 2.64 | 2.22 | 2.42 | -0.02 | 0.00 | 0.05 | 0.878 | 1.383 | 130.35 | 35.3 |
| 9.4 | -1.43 | -0.70 | -1.00 | 0.01 | 0.00 | 0.07 | 2.44 | 2.11 | 2.32 | -0.01 | 0.00 | 0.03 | 0.858 | 1.335 | 127.14 | 34.3 |
| 9.5 | -1.36 | -0.57 | -0.91 | 0.00 | -0.01 | 0.06 | 2.25 | 2.21 | 2.19 | 0.00 | 0.01 | 0.06 | 0.856 | 1.296 | 124.79 | 33.2 |
| 9.6 | -1.23 | -0.71 | -0.83 | 0.00 | -0.01 | 0.01 | 2.04 | 2.27 | 2.11 | -0.02 | -0.02 | 0.04 | 0.838 | 1.275 | 124.09 | 33.2 |
| 9.7 | -1.04 | -0.82 | -0.76 | 0.02 | 0.01 | 0.04 | 1.93 | 2.06 | 1.99 | -0.01 | -0.01 | 0.01 | 0.806 | 1.235 | 121.42 | 32.7 |
| 9.8 | -0.90 | -0.72 | -0.61 | 0.01 | 0.00 | 0.05 | 1.87 | 1.81 | 1.89 | 0.02 | 0.00 | 0.02 | 0.793 | 1.172 | 116.39 | 30.9 |
| 9.9 | -0.77 | -0.54 | -0.51 | -0.01 | 0.01 | 0.03 | 1.85 | 1.73 | 1.94 | 0.01 | -0.01 | 0.05 | 0.816 | 1.126 | 113.00 | 28.6 |
| 10.0 | -0.69 | -0.42 | -0.53 | -0.01 | 0.01 | 0.01 | 1.85 | 1.73 | 1.92 | 0.00 | 0.01 | 0.03 | 0.827 | 1.108 | 112.33 | 27.6 |
| 10.1 | -0.65 | -0.33 | -0.49 | -0.02 | -0.01 | 0.00 | 1.85 | 1.77 | 1.84 | -0.01 | 0.00 | 0.00 | 0.834 | 1.090 | 111.54 | 26.7 |
| 10.2 | -0.63 | -0.35 | -0.44 | 0.02 | 0.01 | 0.03 | 1.81 | 1.82 | 1.80 | -0.02 | -0.01 | -0.02 | 0.836 | 1.081 | 111.78 | 26.4 |
| 10.3 | -0.58 | -0.39 | -0.42 | 0.02 | 0.01 | 0.06 | 1.76 | 1.82 | 1.79 | 0.02 | 0.01 | 0.00 | 0.833 | 1.076 | 112.29 | 26.3 |
| 10.4 | -0.56 | -0.49 | -0.45 | -0.01 | -0.01 | 0.06 | 1.74 | 1.77 | 1.74 | 0.01 | 0.01 | 0.04 | 0.812 | 1.077 | 113.49 | 26.9 |
| 10.5 | -0.53 | -0.55 | -0.44 | -0.01 | 0.00 | 0.03 | 1.67 | 1.61 | 1.63 | -0.01 | 0.00 | 0.05 | 0.777 | 1.053 | 112.06 | 27.2 |
| 10.6 | -0.45 | -0.50 | -0.38 | 0.01 | 0.00 | 0.01 | 1.62 | 1.45 | 1.57 | -0.01 | 0.01 | 0.04 | 0.765 | 1.013 | 108.87 | 26.2 |
| 10.7 | -0.39 | -0.44 | -0.36 | 0.00 | -0.01 | 0.01 | 1.67 | 1.36 | 1.54 | 0.00 | 0.01 | 0.03 | 0.766 | 0.993 | 107.73 | 25.5 |
| 10.8 | -0.45 | -0.41 | -0.37 | 0.00 | -0.01 | 0.00 | 1.69 | 1.25 | 1.47 | 0.00 | 0.00 | 0.02 | 0.746 | 0.983 | 107.61 | 25.8 |
| 10.9 | -0.49 | -0.31 | -0.33 | 0.01 | -0.01 | 0.01 | 1.63 | 1.11 | 1.35 | 0.00 | 0.00 | 0.02 | 0.721 | 0.947 | 104.59 | 25.3 |
| 11.0 | -0.52 | -0.17 | -0.24 | 0.00 | 0.00 | 0.02 | 1.56 | 1.07 | 1.30 | 0.01 | -0.01 | 0.02 | 0.720 | 0.909 | 101.36 | 23.8 |
| 11.1 | -0.54 | -0.09 | -0.21 | -0.01 | 0.01 | 0.00 | 1.45 | 1.07 | 1.29 | 0.01 | 0.00 | 0.04 | 0.714 | 0.889 | 100.06 | 23.2 |
| 11.2 | -0.51 | -0.02 | -0.19 | -0.01 | 0.00 | -0.01 | 1.34 | 1.04 | 1.22 | -0.01 | 0.00 | 0.03 | 0.701 | 0.855 | 97.06 | 22.5 |
| 11.5 | -0.41 | 0.05 | -0.07 | 0.00 | 0.00 | -0.01 | 1.14 | 0.97 | 1.05 | 0.00 | 0.00 | 0.00 | 0.677 | 0.776 | 90.49 | 20.7 |
| 12.0 | -0.13 | 0.34 | 0.25 | 0.00 | 0.00 | -0.01 | 0.73 | 0.81 | 0.86 | 0.00 | -0.01 | -0.02 | 0.697 | 0.575 | 69.90 | 14.2 |
| 12.5 | 0.31 | 0.72 | 0.57 | 0.00 | 0.00 | 0.04 | 0.56 | 0.68 | 0.73 | 0.00 | 0.01 | 0.00 | 0.832 | 0.394 | 49.93 | 5.9 |
| 13.0 | 0.71 | 1.10 | 1.00 | 0.00 | 0.00 | 0.04 | 0.67 | 0.85 | 0.89 | 0.00 | 0.00 | 0.03 | 1.042 | 0.385 | 50.72 | 3.7 |
| 13.5 | 0.82 | 1.08 | 0.86 | 0.00 | 0.00 | 0.00 | 0.79 | 1.00 | 1.10 | 0.00 | -0.01 | 0.01 | 1.062 | 0.454 | 62.12 | 4.8 |
| 14.0 | 1.00 | 1.15 | 1.10 | 0.00 | -0.01 | -0.01 | 0.82 | 1.31 | 1.02 | 0.00 | 0.00 | 0.00 | 1.138 | 0.461 | 65.41 | 4.9 |
| 14.5 | 1.28 | 1.29 | 1.24 | 0.00 | 0.00 | -0.01 | 0.90 | 1.19 | 1.11 | -0.01 | -0.01 | -0.04 | 1.211 | 0.441 | 64.80 | 4.7 |
| 15.0 | 1.52 | 1.30 | 1.36 | 0.00 | 0.00 | 0.06 | 1.33 | 1.46 | 1.44 | 0.00 | 0.00 | -0.02 | 1.299 | 0.543 | 82.59 | 6.9 |
| 15.5 | 1.07 | 1.04 | 1.08 | 0.01 | 0.01 | 0.00 | 1.67 | 1.70 | 1.72 | 0.00 | 0.01 | 0.02 | 1.238 | 0.685 | 107.66 | 9.6 |

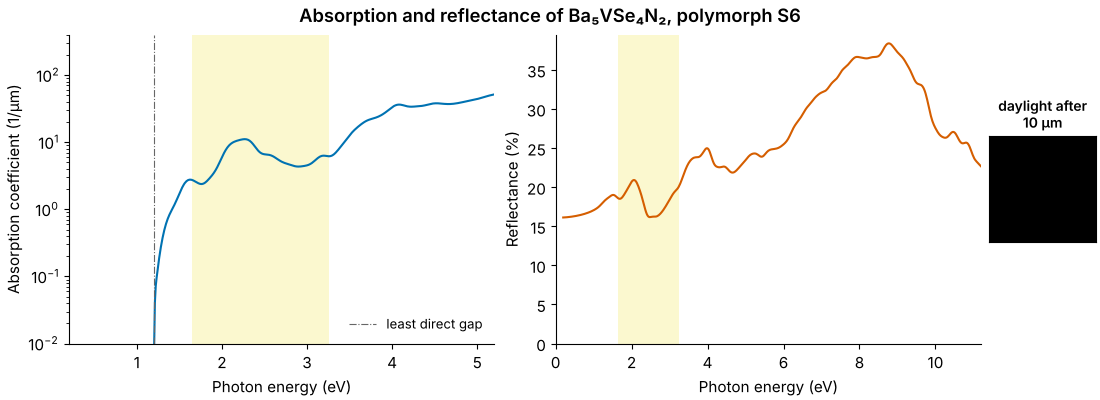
The absorption coefficient of the mean permittivity (left), and the reflectance face on as a mean over polarisations, smoothed by 0.05 eV (middle), moved up by 0.51 eV to HSE06's gap. Yellow marks the visible range. The square is the colour of daylight after 10 µm of the crystal, with no loss to reflection.

Daylight that has passed 10 µm of the crystal has the CIELAB coordinates L* 0, a* 0, b* 0, which is black. With no shift it has L* 0, a* 0, b* 0, which is black. Daylight and the eye are the CIE's standards, D65 and the observer of 1931.

These are the most prominent peaks of the mean ε₂ between bands below 11 eV, after smoothing by 0.1 eV. The shares are those of the transitions within 0.25 eV of each, by the shells on which they start and end.

| Energy (eV) | ε₂ | Largest shares |
| --- | --- | --- |
| 2.20 | 2.19 | V d → V d 40%, V d → Ba d 19% and V d → N p 12% |
| 6.80 | 7.09 | Se p → Ba d 24%, Se p → V d 14% and N p → Ba d 8% |

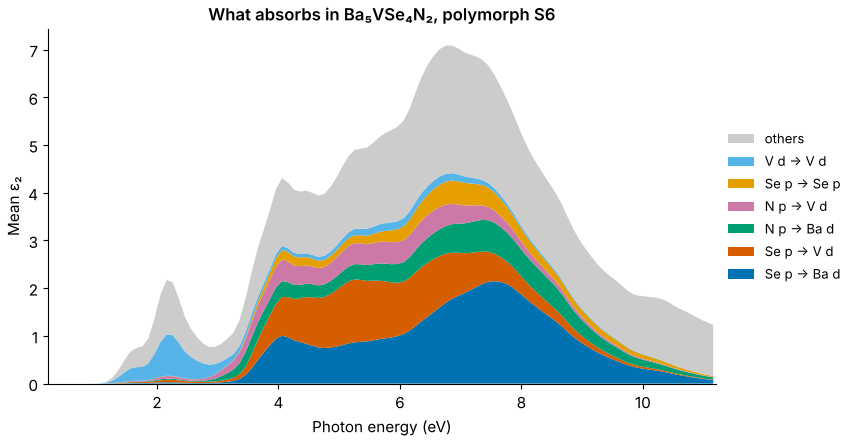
The mean ε₂, moved up by 0.51 eV to HSE06's gap, smoothed by 0.1 eV and split by the shells on which its transitions start and end. The shares are those at the coarser mesh's points, by the states' weights in the atoms' spheres.

#### Energy loss and films

A fast electron loses energy in proportion to −Im(1/ε), which peaks at a plasmon, where ε₁ passes through zero. A peak at which ε₁ stays far from zero comes from transitions between bands, and the main plasmon can lie above the range shown. Local fields, which are left out, move such peaks, and transitions above 30 eV count here only by their static part.

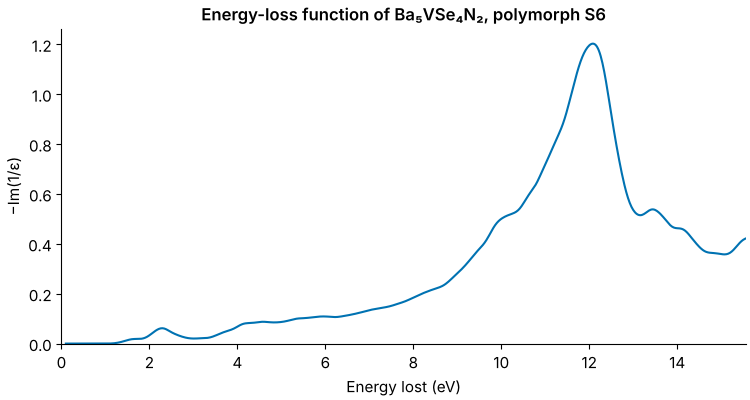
The loss function of the mean permittivity, as fast electrons would see it at small angles, moved up by 0.51 eV to HSE06's gap, smoothed by 0.1 eV.

| Peak (eV) | −Im(1/ε) | ε₁ there | ε₂ there |
| --- | --- | --- | --- |
| 12.08 | 1.20 | 0.20 | 0.77 |

A free-standing film of thickness d passes the share |(1 − r²) e^(iδ) / (1 − r² e^(2iδ))|² of the light, with r = (√ε − 1)/(√ε + 1) and δ = 2π √ε d/λ. The table gives it in %, for the mean permittivity.

| Wavelength (nm) | 50 nm | 200 nm | 1000 nm |
| --- | --- | --- | --- |
| 193 | 0.8 | 0.0 | 0.0 |
| 248 | 7.6 | 0.0 | 0.0 |
| 355 | 35.7 | 5.2 | 0.0 |
| 405 | 42.7 | 21.4 | 0.5 |
| 486 | 41.5 | 21.1 | 0.1 |
| 589 | 31.8 | 9.9 | 0.0 |
| 656 | 41.5 | 28.4 | 2.4 |
| 1064 | 68.7 | 94.0 | 51.6 |
| 1550 | 82.9 | 54.3 | 95.6 |
| 2500 | 92.7 | 55.6 | 89.3 |

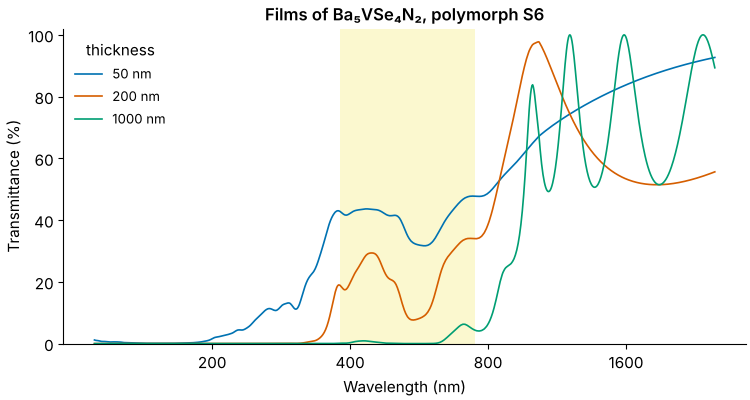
The transmittance of free-standing films of fine grains, with their interference fringes, moved up by 0.51 eV to HSE06's gap. Yellow marks the visible range.

#### Refractive index

Under the gap the principal indices are the roots of the tensor's eigenvalues, and the birefringence is the greatest less the least. The lattice's part, which lowers the index in the infrared, is left out.

| Wavelength (nm) | Least | Middle | Greatest | Mean | Birefringence |
| --- | --- | --- | --- | --- | --- |
| 1550 | 2.325 | 2.342 | 2.468 | 2.379 | 0.143 |
| 2500 | 2.304 | 2.322 | 2.434 | 2.353 | 0.130 |
| 5000 | 2.295 | 2.314 | 2.420 | 2.343 | 0.125 |

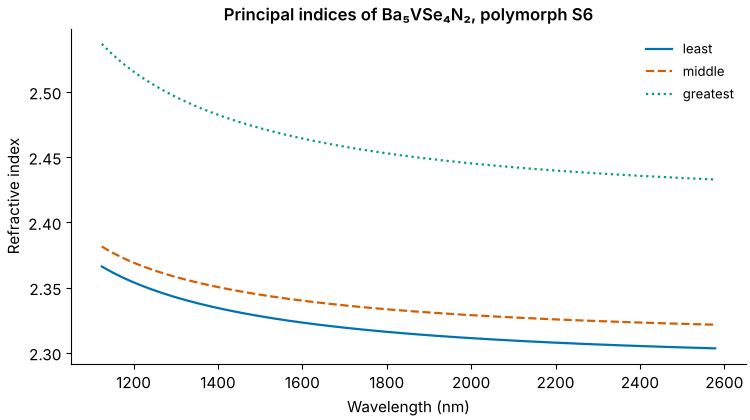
The three principal refractive indices where the crystal doesn't absorb by direct transitions, moved up by 0.51 eV to HSE06's gap. The lattice's part is left out.

Up to 0.90 eV the mean permittivity fits Sellmeier's form n² = 4.3254 + 1.1521 λ²/(λ² − 0.33117), with λ in µm, and misses by 1.4e-04 as a root mean square. From it come the group index, n − λ dn/dλ, and the dispersion of the group velocity, λ³/(2πc²) d²n/dλ². The lattice's part, which turns the dispersion negative in the infrared, is left out.

| Wavelength (nm) | Index | Group index | Dispersion (fs²/mm) |
| --- | --- | --- | --- |
| 1550 | 2.379 | 2.469 | 888 |
| 2500 | 2.354 | 2.383 | 411 |

#### As a solar absorber

A film of thickness d with a mirror behind it absorbs the share 1 − exp(−2αd) of each energy in the standard spectrum AM1.5G (ASTM G173, 1000 W/m²), which gives its short-circuit current J. Its dark current is taken as the emission of a perfect absorber with its gap of 1.0357 eV, without spin–orbit coupling, at 300 K: J₀ = 2πq (kT)³ (x² + 2x + 2) exp(−x)/(h³c²) = 1.84e-12 mA/cm², with q the electron's charge and x the gap over kT. So a weak edge lowers the current, and isn't allowed to raise the open-circuit voltage, V = kT ln(J/J₀ + 1)/q. The efficiency is the greatest power on the diode's curve, J × V × the fill factor, over the sunlight's. All the sunlight above the gap would give 46.3 mA/cm² and 31.8%, which is Shockley and Queisser's limit. Defects, reflection and transport are left out.

| Thickness (nm) | J (mA/cm²) | Share of the light above the gap (%) | V (V) | Fill factor | Efficiency (%) |
| --- | --- | --- | --- | --- | --- |
| 50 | 12.08 | 26 | 0.763 | 0.855 | 7.9 |
| 100 | 18.78 | 41 | 0.774 | 0.857 | 12.5 |
| 200 | 25.72 | 56 | 0.782 | 0.858 | 17.3 |
| 500 | 32.65 | 70 | 0.789 | 0.859 | 22.1 |
| 1000 | 35.56 | 77 | 0.791 | 0.859 | 24.2 |
| 2000 | 37.19 | 80 | 0.792 | 0.859 | 25.3 |
| 5000 | 38.53 | 83 | 0.793 | 0.860 | 26.3 |

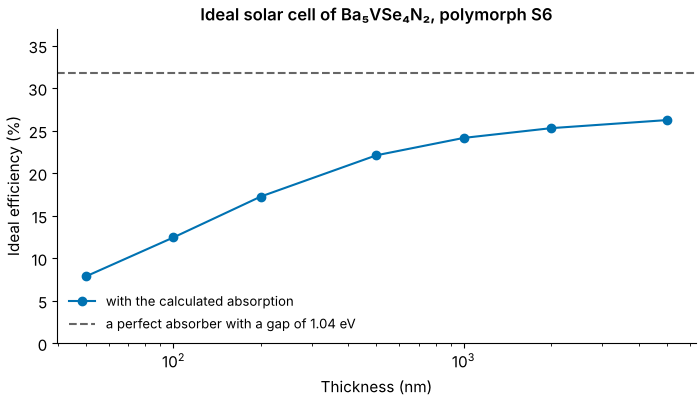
An ideal solar cell's efficiency against the film's thickness, with two passes of the light and a perfect absorber's dark current.

#### Error bars

Each value was found again from the coarser mesh's spectrum, and with the gap raised by its own error bar. Its error bar is the root of the sum of the two changes' squares. That covers the sampling of the Brillouin zone alone, and not along a₃, where both meshes have the same count. The last column has each value with r²SCAN+rVV10+U's own gap, and so shows how much it hangs on the functional. Neither covers excitons, local fields or the lattice's motion.

|  | Finer mesh | Coarser mesh | Gap raised by its error bar | ± | With no shift |
| --- | --- | --- | --- | --- | --- |
| Mean electronic permittivity after the shift | 5.477 | 5.339 | 5.135 | 0.369 | 6.010 |
| Least principal permittivity | 5.255 | 4.946 | 4.945 | 0.438 | 5.728 |
| Greatest principal permittivity | 5.836 | 5.773 | 5.430 | 0.411 | 6.490 |
| Mean index at 1550 nm | 2.3785 | 2.3466 | 2.2902 | 0.0939 | – |
| Birefringence at 1550 nm without local fields | 0.1425 | 0.2016 | 0.1166 | 0.0645 | – |
| Energy at which absorption first reaches 1 per µm (eV) | 1.414 | 1.437 | 1.798 | 0.384 | 0.977 |
| Absorption 0.5 eV above the least direct gap (1/µm) | 2.53 | 2.19 | 3.21 | 0.76 | 1.74 |
| Absorption 1 eV above the least direct gap (1/µm) | 10.75 | 11.46 | 13.00 | 2.36 | 8.12 |
| Ideal solar efficiency of a 500 nm film (%) | 22.11 | 21.17 | 21.43 | 1.17 | 11.61 |
| Ideal solar efficiency of a 2 µm film (%) | 25.30 | 23.61 | 24.65 | 1.81 | 13.47 |
| Solar limit of a perfect absorber with the same gap (%) | 31.78 | 31.78 | 32.54 | 0.76 | 16.15 |
| Reflectance at 589 nm (%) | 20.98 | 20.17 | 17.92 | 3.17 | 16.77 |

The error bar of HSE06's gaps is the 0.4297 eV between its two meshes, and covers the mesh alone.

#### Limits

The least gap is 0.17 eV under the least direct one, and absorption between the two, which needs a phonon, a turned spin or both, is left out.

HSE06's own direct gap is as low as 1.16 eV at its few points, so the single shift's 1.20 eV is too high.

The shift rests on HSE06. Another hybrid can give another gap, which the error bars don't cover.

Local fields differ between the axes, so they can change the birefringence by far more than its error bar here. A self-consistent response to a field includes them, and this spectrum doesn't.

Gaussians at a few k-points give the absorption just above the edge as separate bumps, and what they spill under the least direct gap is cut from ε₂ but kept in ε₁. So the onset and any thin film's efficiency are rough.

Transitions within an open shell (d–d or f–f), which are weak but can set a crystal's colour, aren't described by independent electrons. Nor are the multiplets and the pull of a hole left in such a shell, so an edge that starts on one is rough.



Further known sources of error: the limited number of empty bands.

## Carrier masses of Ba5VSe4N2 (S6)

The bands are VASP's, in r²SCAN, with a Hubbard U where the polymorph has one.

The values are those of state S6, which stands for the polymorph.

### The bands

The cell, in Å, is the one relaxed in r²SCAN+rVV10, with 48 atoms. Tensors below are in its Cartesian frame, directions in square brackets are the nearest short multiples of its vectors, within 8°, and k-points are fractions of its reciprocal vectors.

```
    6.4490     0.0001    -0.0001
   -0.0005     6.7333    -0.0043
   -0.0055    -0.0400    33.1037
```

The density was found in r²SCAN+U without spin–orbit coupling, in VASP, with plane waves to 500 eV on a 4×4×2 mesh. rVV10, which serves the forces, is left out. U − J is 1.8 eV on V d, as fixed by matching HSE06's moment in this compound. The moments were started parallel, as in the lowest of the calculated orders, and the cell ended with 4.0 μB. That state is kept at every temperature. That parts the two spins' edges by over 1.2 eV for holes and 8 meV for electrons. Once heat disorders the moments both spins would count alike, which can double a band's effective density of states and add up to (k/e) ln 2 to the size of its Seebeck coefficient.

VASP printed these iterations, with the energy, its change and the residuals:

```
       N       E                     dE             d eps       ncg     rms          rms(c)
DAV:   1     0.537803937369E+04    0.53780E+04   -0.14020E+05 20565   0.149E+03
DAV:   2     0.263509843355E+03   -0.51145E+04   -0.49886E+04 35925   0.859E+02
DAV:   3    -0.976888578999E+03   -0.12404E+04   -0.11648E+04 37800   0.440E+02
DAV:   4    -0.116261831925E+04   -0.18573E+03   -0.18185E+03 38400   0.204E+02
DAV:   5    -0.117744706696E+04   -0.14829E+02   -0.14577E+02 38385   0.701E+01
DAV:   6    -0.117898953464E+04   -0.15425E+01   -0.15094E+01 38280   0.175E+01    0.544E+01
DAV:   7    -0.101129702684E+04    0.16769E+03   -0.13705E+02 34560   0.502E+01    0.257E+01
DAV:   8    -0.100831682003E+04    0.29802E+01   -0.60057E+01 35730   0.239E+01    0.219E+01
DAV:   9    -0.100780038264E+04    0.51644E+00   -0.98821E+00 36600   0.198E+01    0.163E+01
DAV:  10    -0.100683689780E+04    0.96348E+00   -0.13461E+01 34410   0.100E+01    0.620E+00
DAV:  11    -0.100741881772E+04   -0.58192E+00   -0.37619E+00 34530   0.954E+00    0.526E+00
DAV:  12    -0.100720445696E+04    0.21436E+00   -0.11336E+00 36285   0.551E+00    0.201E+00
DAV:  13    -0.100723339191E+04   -0.28935E-01   -0.21773E-01 34095   0.167E+00    0.101E+00
DAV:  14    -0.100722968985E+04    0.37021E-02   -0.87305E-02 36945   0.147E+00    0.581E-01
DAV:  15    -0.100723005395E+04   -0.36410E-03   -0.27665E-02 34440   0.659E-01    0.390E-01
DAV:  16    -0.100723042656E+04   -0.37261E-03   -0.18933E-02 37365   0.574E-01    0.254E-01
DAV:  17    -0.100723055526E+04   -0.12870E-03   -0.38759E-03 34725   0.291E-01    0.260E-01
DAV:  18    -0.100722989091E+04    0.66436E-03   -0.16218E-03 27105   0.218E-01    0.140E-01
DAV:  19    -0.100722945441E+04    0.43650E-03   -0.28246E-03 33045   0.214E-01    0.738E-02
DAV:  20    -0.100722954558E+04   -0.91173E-04   -0.15427E-03 29850   0.114E-01    0.551E-02
DAV:  21    -0.100722953954E+04    0.60425E-05   -0.12971E-04 16770   0.730E-02    0.469E-02
DAV:  22    -0.100722951753E+04    0.22010E-04   -0.25583E-04 17775   0.981E-02    0.288E-02
DAV:  23    -0.100722954711E+04   -0.29584E-04   -0.31371E-04 18825   0.949E-02    0.261E-02
DAV:  24    -0.100722955967E+04   -0.12562E-04   -0.82448E-05 15855   0.847E-02    0.179E-02
DAV:  25    -0.100722957301E+04   -0.13336E-04   -0.70908E-05 15300   0.717E-02    0.105E-02
DAV:  26    -0.100722958208E+04   -0.90726E-05   -0.52922E-05 15330   0.687E-02
   1 F= -.10072296E+04 E0= -.10072296E+04  d E =-.443839E-42  mag=     4.0000
```

Transport needs the bands' slopes within a few kT of each edge, which a uniform mesh smooths over where a valley is narrow. So the levels were found on a 6×6×2 mesh, and its spacing was then halved, up to three times, wherever a band bends sharply near an edge. That gave 57 distinct k-points, 40 of them on the uniform mesh. 4 valence and 33 conduction levels come within 1.2 eV of the edges, and BoltzTraP2 fitted each by a Fourier series that reaches 122 Å in real space. The density, the levels and the fit took 15465 s on 60 CPUs (Intel Xeon).

These are the levels in eV that VASP returned at those k-points, beginning with the nearest to either edge. V1 is the highest valence level and C1 the lowest conduction level.

| k | V3 | V2 | V1 | C1 | C2 | C3 |
| --- | --- | --- | --- | --- | --- | --- |
| (0, 0, 0.5) | 4.4483 | 4.5143 | 4.5443 | 5.2604 | 5.2690 | 5.3228 |
| (0.333, 0, 0.5) | 4.5456 | 4.7096 | 4.7202 | 5.6189 | 5.6426 | 5.6899 |
| (0.333, 0, 0) | 4.5456 | 4.7099 | 4.7197 | 5.6087 | 5.6375 | 5.7064 |
| (0, 0, 0.25) | 4.4482 | 4.5141 | 4.5442 | 5.2616 | 5.2688 | 5.3190 |
| (0, 0, 0) | 4.4481 | 4.5140 | 4.5441 | 5.2629 | 5.2685 | 5.3156 |
| (0.333, −0.167, 0.5) | 4.5339 | 4.6931 | 4.7032 | 5.7529 | 5.7917 | 5.8257 |
| (0.333, −0.167, 0) | 4.5338 | 4.6933 | 4.7030 | 5.7352 | 5.7756 | 5.8755 |
| (0.333, 0.167, 0) | 4.5299 | 4.6945 | 4.7017 | 5.7362 | 5.7791 | 5.8795 |
| (0.333, 0.167, 0.5) | 4.5300 | 4.6949 | 4.7013 | 5.7532 | 5.7960 | 5.8277 |
| (0.083, 0, 0) | 4.4925 | 4.5074 | 4.5718 | 5.3002 | 5.3220 | 5.3681 |
| (0.083, 0, 0.25) | 4.4926 | 4.5075 | 4.5719 | 5.3010 | 5.3206 | 5.3774 |
| (0.083, 0, −0.25) | 4.4926 | 4.5075 | 4.5719 | 5.3035 | 5.3206 | 5.3645 |
| (0, 0.083, 0) | 4.4495 | 4.5037 | 4.5312 | 5.3037 | 5.3232 | 5.3419 |
| (0.333, −0.333, 0) | 4.5121 | 4.6501 | 4.6769 | 6.0170 | 6.0832 | 6.1027 |
| (0, 0.083, −0.25) | 4.4497 | 4.5039 | 4.5311 | 5.3040 | 5.3222 | 5.3449 |
| (0.083, 0, 0.5) | 4.4927 | 4.5076 | 4.5720 | 5.3043 | 5.3193 | 5.3726 |
| (0.333, −0.333, 0.5) | 4.5121 | 4.6507 | 4.6761 | 6.0321 | 6.0618 | 6.1267 |
| (0.333, 0.333, 0) | 4.5077 | 4.6523 | 4.6749 | 6.0215 | 6.0851 | 6.1044 |
| (0.5, 0, 0) | 4.6323 | 4.6355 | 4.6749 | 5.8860 | 5.9047 | 5.9472 |
| (0.5, 0, 0.5) | 4.6328 | 4.6369 | 4.6744 | 5.8878 | 5.9139 | 5.9532 |
| (0.333, 0.333, 0.5) | 4.5077 | 4.6534 | 4.6737 | 6.0343 | 6.0663 | 6.1268 |
| (0.5, 0.167, 0) | 4.6250 | 4.6370 | 4.6695 | 6.0135 | 6.0464 | 6.0530 |
| (0.5, 0.167, 0.5) | 4.6251 | 4.6373 | 4.6694 | 6.0174 | 6.0608 | 6.0609 |
| (0, 0.083, 0.5) | 4.4498 | 4.5040 | 4.5313 | 5.3157 | 5.3213 | 5.3443 |
| (0, 0.083, 0.25) | 4.4495 | 4.5039 | 4.5314 | 5.3167 | 5.3222 | 5.3382 |
| (0.333, 0.5, 0) | 4.5024 | 4.6229 | 4.6639 | 6.1604 | 6.2360 | 6.2550 |
| (0.333, 0.5, 0.5) | 4.5024 | 4.6237 | 4.6630 | 6.1607 | 6.2389 | 6.2549 |
| (0.083, 0.083, 0) | 4.4919 | 4.4959 | 4.5612 | 5.3229 | 5.3791 | 5.4182 |
| (0.5, 0.333, 0) | 4.6151 | 4.6339 | 4.6577 | 6.2292 | 6.2372 | 6.2661 |
| (0.5, 0.333, 0.5) | 4.6151 | 4.6336 | 4.6576 | 6.2312 | 6.2436 | 6.2593 |
| (0.083, 0.083, −0.25) | 4.4924 | 4.4958 | 4.5611 | 5.3266 | 5.3774 | 5.4094 |
| (0.083, −0.083, 0) | 4.4928 | 4.4975 | 4.5595 | 5.3278 | 5.3800 | 5.3996 |
| (0.083, −0.083, 0.25) | 4.4931 | 4.4976 | 4.5595 | 5.3282 | 5.3774 | 5.4060 |
| (0.5, 0.5, 0) | 4.6111 | 4.6305 | 4.6515 | 6.2830 | 6.2927 | 6.3145 |
| (0.5, 0.5, 0.5) | 4.6111 | 4.6302 | 4.6514 | 6.2828 | 6.2930 | 6.3139 |
| (0.083, 0.083, 0.25) | 4.4916 | 4.4964 | 4.5614 | 5.3339 | 5.3800 | 5.4072 |
| (0.083, −0.083, 0.5) | 4.4931 | 4.4977 | 4.5596 | 5.3365 | 5.3768 | 5.4122 |
| (0.083, −0.083, −0.25) | 4.4928 | 4.4976 | 4.5597 | 5.3365 | 5.3792 | 5.3990 |
| (0.083, 0.083, 0.5) | 4.4920 | 4.4963 | 4.5613 | 5.3398 | 5.3783 | 5.3955 |
| (0.167, 0, 0.5) | 4.5004 | 4.5918 | 4.6323 | 5.3785 | 5.4236 | 5.4460 |
| (0.167, 0, 0) | 4.5003 | 4.5916 | 4.6320 | 5.3697 | 5.4273 | 5.4563 |
| (0, 0.167, 0) | 4.4544 | 4.4719 | 4.4963 | 5.3493 | 5.4458 | 5.4899 |
| (0, 0.167, 0.5) | 4.4550 | 4.4722 | 4.4958 | 5.3721 | 5.4416 | 5.4596 |
| (0.167, 0.167, 0) | 4.4593 | 4.5815 | 4.5992 | 5.4697 | 5.5804 | 5.6520 |
| (0.167, 0.167, 0.5) | 4.4594 | 4.5826 | 4.5982 | 5.4929 | 5.5671 | 5.5877 |
| (0.167, −0.167, 0) | 4.4632 | 4.5833 | 4.5973 | 5.4687 | 5.5732 | 5.6443 |
| (0.167, −0.167, 0.5) | 4.4633 | 4.5843 | 4.5964 | 5.4910 | 5.5698 | 5.5882 |
| (0.167, −0.333, 0) | 4.3791 | 4.5111 | 4.5787 | 5.6409 | 5.7283 | 5.8241 |
| (0.167, −0.333, 0.5) | 4.3791 | 4.5118 | 4.5779 | 5.6476 | 5.7184 | 5.8303 |
| (0.167, 0.333, 0) | 4.3746 | 4.5136 | 4.5764 | 5.6464 | 5.7272 | 5.8421 |
| (0.167, 0.333, 0.5) | 4.3747 | 4.5143 | 4.5755 | 5.6505 | 5.7208 | 5.8328 |
| (0.167, 0.5, 0) | 4.3286 | 4.4640 | 4.5725 | 5.6900 | 5.8476 | 6.0172 |
| (0.167, 0.5, 0.5) | 4.3286 | 4.4645 | 4.5717 | 5.6899 | 5.8491 | 6.0163 |
| (0, 0.333, 0) | 4.3490 | 4.3971 | 4.4734 | 5.4685 | 5.5586 | 5.6522 |
| (0, 0.333, 0.5) | 4.3490 | 4.3978 | 4.4726 | 5.4729 | 5.5523 | 5.6446 |
| (0, 0.5, 0) | 4.2562 | 4.3479 | 4.4791 | 5.4921 | 5.6660 | 5.8601 |
| (0, 0.5, 0.5) | 4.2558 | 4.3484 | 4.4784 | 5.4921 | 5.6661 | 5.8690 |

BoltzTraP2 returned 4.7202 eV for the valence band's top and 5.2604 eV for the conduction band's bottom. Their difference is a gap of 0.540 eV, against 0.354 eV in the run that relaxed the cell, which had rVV10 and other settings, and no Hubbard term. The gap is left as it is, with no hybrid's correction.

A series can swing between its points, so 40 further k-points beside the edges were calculated and kept out of the fit:

| k | V1 calculated | V1 fitted | C1 calculated | C1 fitted |
| --- | --- | --- | --- | --- |
| (0.005, −0.012, −0.022) | 4.5439 | 4.5440 | 5.2643 | 5.2645 |
| (−0.026, −0.009, 0.056) | 4.5470 | 4.5471 | 5.2697 | 5.2702 |
| (−0.016, 0.032, −0.141) | 4.5432 | 4.5435 | 5.2738 | 5.2746 |
| (−0.068, 0.059, 0.114) | 4.5567 | 4.5573 | 5.3122 | 5.3103 |
| (0.005, −0.012, 0.478) | 4.5442 | 4.5442 | 5.2619 | 5.2620 |
| (−0.026, −0.009, −0.444) | 4.5472 | 4.5473 | 5.2674 | 5.2680 |
| (−0.016, 0.032, 0.359) | 4.5434 | 4.5437 | 5.2723 | 5.2732 |
| (−0.068, 0.059, −0.387) | 4.5567 | 4.5573 | 5.3101 | 5.3093 |
| (0.005, 0.155, −0.022) | 4.5025 | 4.5015 | 5.3402 | 5.3417 |
| (−0.026, 0.158, 0.056) | 4.5035 | 4.5031 | 5.3487 | 5.3503 |
| (−0.016, 0.199, −0.141) | 4.4799 | 4.4862 | 5.3767 | 5.3775 |
| (−0.068, 0.226, 0.114) | 4.4929 | 4.5005 | 5.4298 | 5.4264 |
| (0.005, 0.155, 0.478) | 4.5023 | 4.5010 | 5.3640 | 5.3651 |
| (−0.026, 0.158, −0.444) | 4.5030 | 4.5027 | 5.3646 | 5.3671 |
| (−0.016, 0.199, 0.359) | 4.4798 | 4.4859 | 5.4017 | 5.3908 |
| (−0.068, 0.226, −0.387) | 4.4895 | 4.5002 | 5.4416 | 5.4334 |
| (0.171, −0.012, −0.022) | 4.6353 | 4.6355 | 5.3756 | 5.3754 |
| (0.14, −0.009, 0.056) | 4.6119 | 4.6112 | 5.3445 | 5.3456 |
| (0.15, 0.032, −0.141) | 4.6186 | 4.6183 | 5.3583 | 5.3590 |
| (0.099, 0.059, 0.114) | 4.5767 | 4.5769 | 5.3238 | 5.3237 |
| (0.338, −0.012, −0.022) | 4.7198 | 4.7193 | 5.6181 | 5.6200 |
| (0.307, −0.009, 0.056) | 4.7151 | 4.7178 | 5.5640 | 5.5571 |
| (0.317, 0.032, −0.141) | 4.7163 | 4.7182 | 5.5868 | 5.5827 |
| (0.265, 0.059, 0.114) | 4.6937 | 4.6994 | 5.5146 | 5.5038 |
| (0.338, −0.012, 0.478) | 4.7203 | 4.7198 | 5.6281 | 5.6298 |
| (0.307, −0.009, −0.444) | 4.7156 | 4.7182 | 5.5743 | 5.5659 |
| (0.317, 0.032, 0.359) | 4.7171 | 4.7184 | 5.5942 | 5.5885 |
| (0.265, 0.059, −0.387) | 4.6930 | 4.6994 | 5.5227 | 5.5095 |
| (0.338, 0.155, −0.022) | 4.7038 | 4.7038 | 5.7280 | 5.7297 |
| (0.307, 0.158, 0.056) | 4.6983 | 4.6992 | 5.6796 | 5.6710 |
| (0.317, 0.199, −0.141) | 4.6929 | 4.6937 | 5.7562 | 5.7578 |
| (0.265, 0.226, 0.114) | 4.6674 | 4.6675 | 5.7126 | 5.7033 |
| (0.338, −0.178, −0.022) | 4.7014 | 4.7012 | 5.7615 | 5.7643 |
| (0.307, −0.175, 0.056) | 4.6966 | 4.6970 | 5.7007 | 5.6954 |
| (0.317, −0.135, −0.141) | 4.7060 | 4.7063 | 5.6690 | 5.6622 |
| (0.265, −0.108, 0.114) | 4.6875 | 4.6928 | 5.5493 | 5.5406 |
| (0.338, −0.178, 0.478) | 4.7014 | 4.7014 | 5.7784 | 5.7814 |
| (0.307, −0.175, −0.444) | 4.6969 | 4.6971 | 5.7214 | 5.7107 |
| (0.317, −0.135, 0.359) | 4.7058 | 4.7064 | 5.6749 | 5.6714 |
| (0.265, −0.108, −0.387) | 4.6885 | 4.6928 | 5.5645 | 5.5482 |

Over all the bands, weighted by how near each level is to its edge, the root mean square miss is 4.7 meV. The series doesn't overshoot the calculated edges.

### Valleys and band edges

A valley is a minimum of a band's distance from the gap. Minima with a barrier of under 15 meV between them count as one valley, which is placed at a point of symmetry if it holds one, and its depth is that of its lowest point. These lie within 0.3 eV of their edge. Copies are those that symmetry makes, less any that are joined in that way, and more copies or bands hold more carriers at the same energy. Each band here holds one electron to a cell, since the two spins are counted apart.

| Carriers | k | Depth (eV) | Copies | Bands |
| --- | --- | --- | --- | --- |
| holes | (0.333, 0, 0.5) | 0.000 | 2 | 1 |
| holes | (0.317, 0, 0) | 0.007 | 2 | 1 |
| holes | (0.5, 0, 0.5) | 0.087 | 1 | 1 |
| holes | (0.5, 0, 0) | 0.113 | 1 | 1 |
| electrons | (0, 0, 0.5) | 0.000 | 1 | 1 |
| electrons | (0, 0, 0) | 0.008 | 1 | 1 |
| electrons | (0, 0, 0) | 0.055 | 1 | 2 |
| electrons | (0, 0, 0) | 0.089 | 1 | 1 |
| electrons | (0, 0, 0.5) | 0.095 | 1 | 1 |
| electrons | (0, 0, 0.5) | 0.121 | 1 | 1 |
| electrons | (0, 0, 0.5) | 0.153 | 1 | 1 |
| electrons | (0, 0, 0) | 0.205 | 1 | 1 |
| electrons | (0, 0, 0) | 0.241 | 1 | 1 |
| electrons | (0, 0, 0.5) | 0.256 | 1 | 1 |

The highest valence band is 0.25 eV wide among the calculated points, and the lowest conduction band 1.18 eV.

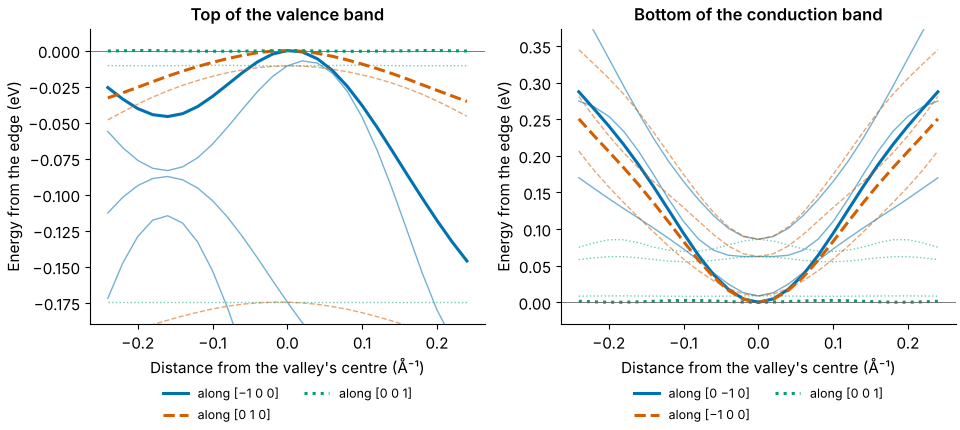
The interpolated bands of Ba5VSe4N2 (S6) near each edge, in r²SCAN+U, along the three principal axes of that side's conductivity. Thick lines are the band at the edge, and thin ones any of the next three that come into view. The two panels have their own scales.

The band at the holes' edge, in eV from that edge, through k = (0.333, 0, 0.5):

| Distance (Å⁻¹) | Along [−1 0 0] | Along [0 1 0] | Along [0 0 1] |
| --- | --- | --- | --- |
| −0.24 | −0.0257 | −0.0329 | −0.0003 |
| −0.22 | −0.0337 | −0.0293 | −0.0002 |
| −0.20 | −0.0403 | −0.0255 | 0.0000 |
| −0.18 | −0.0445 | −0.0216 | 0.0000 |
| −0.16 | −0.0458 | −0.0178 | −0.0002 |
| −0.14 | −0.0438 | −0.0143 | −0.0003 |
| −0.12 | −0.0389 | −0.0111 | −0.0004 |
| −0.10 | −0.0318 | −0.0082 | −0.0005 |
| −0.08 | −0.0236 | −0.0056 | −0.0005 |
| −0.06 | −0.0153 | −0.0034 | −0.0004 |
| −0.04 | −0.0079 | −0.0015 | −0.0003 |
| −0.02 | −0.0025 | −0.0004 | −0.0001 |
| 0.00 | 0.0000 | 0.0000 | 0.0000 |
| 0.02 | −0.0010 | −0.0005 | −0.0001 |
| 0.04 | −0.0057 | −0.0019 | −0.0003 |
| 0.06 | −0.0137 | −0.0040 | −0.0004 |
| 0.08 | −0.0248 | −0.0065 | −0.0005 |
| 0.10 | −0.0382 | −0.0094 | −0.0005 |
| 0.12 | −0.0533 | −0.0126 | −0.0004 |
| 0.14 | −0.0695 | −0.0160 | −0.0003 |
| 0.16 | −0.0860 | −0.0197 | −0.0002 |
| 0.18 | −0.1022 | −0.0237 | 0.0000 |
| 0.20 | −0.1179 | −0.0276 | 0.0000 |
| 0.22 | −0.1326 | −0.0315 | −0.0002 |
| 0.24 | −0.1460 | −0.0353 | −0.0003 |

Its rise is its mean move away from the gap at ±0.04 Å⁻¹, and a parabola has m/mₑ = 3.81 eV Å² × k² over that rise. These masses are the fitted series' at this one point, and the next section's average over all the warm carriers. A rise that is smaller than the fit's miss of 4.7 meV gives only a rough one.

| Along | Rise (meV) | Mass (mₑ) |
| --- | --- | --- |
| [−1 0 0] | 6.80 | 0.90 |
| [0 1 0] | 1.70 | 3.6 |
| [0 0 1] | 0.30 | 20 |

The band at the electrons' edge, in eV from that edge, through k = (0, 0, 0.5):

| Distance (Å⁻¹) | Along [0 −1 0] | Along [−1 0 0] | Along [0 0 1] |
| --- | --- | --- | --- |
| −0.24 | 0.2874 | 0.2504 | 0.0013 |
| −0.22 | 0.2644 | 0.2278 | 0.0005 |
| −0.20 | 0.2408 | 0.2059 | 0.0000 |
| −0.18 | 0.2154 | 0.1837 | 0.0000 |
| −0.16 | 0.1877 | 0.1604 | 0.0005 |
| −0.14 | 0.1577 | 0.1357 | 0.0013 |
| −0.12 | 0.1260 | 0.1097 | 0.0020 |
| −0.10 | 0.0941 | 0.0831 | 0.0025 |
| −0.08 | 0.0640 | 0.0574 | 0.0023 |
| −0.06 | 0.0378 | 0.0345 | 0.0017 |
| −0.04 | 0.0175 | 0.0161 | 0.0009 |
| −0.02 | 0.0045 | 0.0041 | 0.0002 |
| 0.00 | 0.0000 | 0.0000 | 0.0000 |
| 0.02 | 0.0045 | 0.0041 | 0.0002 |
| 0.04 | 0.0175 | 0.0161 | 0.0009 |
| 0.06 | 0.0378 | 0.0345 | 0.0017 |
| 0.08 | 0.0640 | 0.0574 | 0.0023 |
| 0.10 | 0.0941 | 0.0831 | 0.0025 |
| 0.12 | 0.1260 | 0.1097 | 0.0020 |
| 0.14 | 0.1577 | 0.1357 | 0.0013 |
| 0.16 | 0.1877 | 0.1604 | 0.0005 |
| 0.18 | 0.2154 | 0.1837 | 0.0000 |
| 0.20 | 0.2408 | 0.2059 | 0.0000 |
| 0.22 | 0.2644 | 0.2278 | 0.0005 |
| 0.24 | 0.2874 | 0.2504 | 0.0013 |

Its rises and masses are found in the same way. A rise that is smaller than the fit's miss gives only a rough mass.

| Along | Rise (meV) | Mass (mₑ) |
| --- | --- | --- |
| [0 −1 0] | 17.50 | 0.35 |
| [−1 0 0] | 16.10 | 0.38 |
| [0 0 1] | 0.90 | 6.8 |

### Effective masses

The mass that counts for conduction averages over every valley and band that the carriers occupy. With one time τ between collisions, σ = ne²τ/m, so the calculated σ/τ and n give the tensor 1/m without any knowledge of τ.

For holes at 300 K, BoltzTraP2 returned these densities and conductivities, with σ/τ in 10¹⁶ S/(m s):

| Fermi level into the band (eV) | Holes per cm³ | xx | xy | xz | yy | yz | zz |
| --- | --- | --- | --- | --- | --- | --- | --- |
| −0.240 | 1.42×10¹⁶ | 0.0300 | 0.0000 | 0.0000 | 0.0039 | 0.0000 | 0.0000 |
| −0.220 | 3.08×10¹⁶ | 0.0650 | −0.0001 | 0.0000 | 0.0084 | 0.0000 | 0.0000 |
| −0.200 | 6.66×10¹⁶ | 0.1408 | −0.0001 | 0.0000 | 0.0182 | 0.0000 | 0.0000 |
| −0.180 | 1.44×10¹⁷ | 0.3052 | −0.0003 | 0.0000 | 0.0394 | 0.0000 | 0.0000 |
| −0.160 | 3.13×10¹⁷ | 0.6612 | −0.0006 | 0.0000 | 0.0853 | −0.0001 | 0.0001 |
| −0.140 | 6.78×10¹⁷ | 1.4315 | −0.0014 | 0.0000 | 0.1846 | −0.0001 | 0.0001 |
| −0.120 | 1.47×10¹⁸ | 3.0952 | −0.0030 | −0.0001 | 0.3989 | −0.0003 | 0.0003 |
| −0.100 | 3.17×10¹⁸ | 6.6728 | −0.0066 | −0.0001 | 0.8591 | −0.0005 | 0.0007 |
| −0.080 | 6.80×10¹⁸ | 14.2967 | −0.0144 | −0.0003 | 1.8368 | −0.0012 | 0.0014 |
| −0.060 | 1.45×10¹⁹ | 30.2381 | −0.0318 | −0.0006 | 3.8682 | −0.0025 | 0.0030 |
| −0.040 | 3.02×10¹⁹ | 62.3274 | −0.0707 | −0.0013 | 7.9028 | −0.0051 | 0.0062 |
| −0.020 | 6.06×10¹⁹ | 122.5190 | −0.1566 | −0.0025 | 15.2673 | −0.0098 | 0.0122 |

Between those rows, the 1.0×10¹⁷ holes per cm³ of a net doping of 10¹⁷ have this σ/τ, in the same unit:

```
    0.211340    -0.000205    -0.000004
   -0.000205     0.027255    -0.000017
   -0.000004    -0.000017     0.000021
```

Dividing by ne²/mₑ = 0.2819, also in that unit, gives 1/m in 1/mₑ:

```
    0.74982    -0.00073    -0.00002
   -0.00073     0.09670    -0.00006
   -0.00002    -0.00006     0.00008
```

Its principal masses are 1.3 along [1 0 0], 10 along [0 1 0] and over 30 along [0 0 1]. The conductivity mass of grains side by side is their harmonic mean, 3.54 mₑ. The Fermi level lies 0.190 eV from the edge, inside the gap, where one parabolic band of free electrons would hold 1.64×10¹⁶ per cm³. The density-of-states mass is therefore (1.00×10¹⁷/1.64×10¹⁶)^(2/3) = 3.33 mₑ.

With four different tenths of the k-points left out of the fit, though never the two at the edges, the conductivity mass is 3.547, 3.560, 3.561 and 3.555. Its largest change, 0.018 mₑ, is taken as the error from the sampling.

For electrons at 300 K, BoltzTraP2 returned these densities and conductivities, with σ/τ in 10¹⁶ S/(m s):

| Fermi level into the band (eV) | Electrons per cm³ | xx | xy | xz | yy | yz | zz |
| --- | --- | --- | --- | --- | --- | --- | --- |
| −0.190 | 1.05×10¹⁶ | 0.0479 | −0.0001 | 0.0000 | 0.0528 | −0.0001 | 0.0016 |
| −0.170 | 2.27×10¹⁶ | 0.1039 | −0.0002 | −0.0001 | 0.1144 | −0.0002 | 0.0035 |
| −0.150 | 4.92×10¹⁶ | 0.2251 | −0.0004 | −0.0002 | 0.2479 | −0.0005 | 0.0075 |
| −0.130 | 1.07×10¹⁷ | 0.4872 | −0.0009 | −0.0004 | 0.5366 | −0.0012 | 0.0163 |
| −0.110 | 2.30×10¹⁷ | 1.0531 | −0.0020 | −0.0008 | 1.1597 | −0.0025 | 0.0352 |
| −0.090 | 4.97×10¹⁷ | 2.2687 | −0.0043 | −0.0018 | 2.4972 | −0.0054 | 0.0760 |
| −0.070 | 1.06×10¹⁸ | 4.8540 | −0.0089 | −0.0037 | 5.3378 | −0.0115 | 0.1632 |
| −0.050 | 2.25×10¹⁸ | 10.2400 | −0.0174 | −0.0075 | 11.2385 | −0.0245 | 0.3471 |
| −0.030 | 4.66×10¹⁸ | 21.0283 | −0.0301 | −0.0137 | 22.9853 | −0.0509 | 0.7238 |
| −0.010 | 9.24×10¹⁸ | 41.2421 | −0.0374 | −0.0208 | 44.7297 | −0.1009 | 1.4569 |
| +0.010 | 1.72×10¹⁹ | 75.7364 | 0.0023 | −0.0180 | 81.0501 | −0.1847 | 2.7734 |
| +0.030 | 2.99×10¹⁹ | 128.9800 | 0.1845 | 0.0226 | 135.4470 | −0.2960 | 4.8995 |
| +0.050 | 4.83×10¹⁹ | 204.7170 | 0.6295 | 0.1437 | 210.6620 | −0.3896 | 7.9492 |
| +0.070 | 7.32×10¹⁹ | 306.1920 | 1.3835 | 0.3857 | 310.2730 | −0.3920 | 11.8529 |

Between those rows, the 1.0×10¹⁷ electrons per cm³ of a net doping of 10¹⁷ have this σ/τ, in the same unit:

```
    0.4573    -0.0009    -0.0004
   -0.0009     0.5037    -0.0011
   -0.0004    -0.0011     0.0153
```

Dividing by ne²/mₑ = 0.2819, also in that unit, gives 1/m in 1/mₑ:

```
    1.623    -0.003    -0.001
   -0.003     1.787    -0.004
   -0.001    -0.004     0.054
```

Its principal masses are 0.56 along [0 1 0], 0.62 along [1 0 0] and 18 along [0 0 1]. The conductivity mass of grains side by side is their harmonic mean, 0.866 mₑ. The Fermi level lies 0.132 eV from the edge, inside the gap, where one parabolic band of free electrons would hold 1.52×10¹⁷ per cm³. The density-of-states mass is therefore (1.00×10¹⁷/1.52×10¹⁷)^(2/3) = 0.755 mₑ.

With four different tenths of the k-points left out of the fit, though never the two at the edges, the conductivity mass is 0.8713, 0.8674, 0.8688 and 0.8613. Its largest change, 0.0052 mₑ, is taken as the error from the sampling. BoltzTraP2's four fits and sums, for both carriers, took 13 s on 4 CPUs (AMD EPYC).

Hotter carriers reach further from the edge, where a band is no longer a parabola and other valleys begin:

| Carriers | T (K) | Lightest | Middle | Heaviest | Conductivity mass | Density-of-states mass |
| --- | --- | --- | --- | --- | --- | --- |
| holes | 300 | 1.33 | 10.3 | over 30 | 3.54 | 3.33 |
| holes | 600 | 1.69 | 16.9 | over 30 | 4.60 | 2.95 |
| holes | 900 | 1.96 | 21.7 | over 30 | 5.40 | 2.61 |
| electrons | 300 | 0.560 | 0.616 | 18.5 | 0.866 | 0.755 |
| electrons | 600 | 0.674 | 0.680 | 19.9 | 0.999 | 0.860 |
| electrons | 900 | 0.693 | 0.772 | 23.0 | 1.08 | 0.957 |

### The undoped crystal

A band holds carriers as N = 2(m kT/2πħ²)^(3/2) levels at its edge would, with m the density-of-states mass above. Heat then excites nᵢ = √(N_c N_v) exp(−E_g/2kT) of each kind. The gap is 0.540 eV, as these bands have it, and is kept at its value for atoms at rest.

| T (K) | N_c (per cm³) | N_v (per cm³) | E_g/2kT | nᵢ (per cm³) | Fermi level above the valence top (eV) |
| --- | --- | --- | --- | --- | --- |
| 300 | 1.65×10¹⁹ | 1.53×10²⁰ | 10.45 | 1.45×10¹⁵ | 0.299 |
| 600 | 5.66×10¹⁹ | 3.59×10²⁰ | 5.22 | 7.67×10¹⁷ | 0.318 |
| 900 | 1.22×10²⁰ | 5.50×10²⁰ | 3.48 | 7.96×10¹⁸ | 0.328 |

### The Hall effect

With one kind of carrier alone, a Hall measurement gives n/r in place of the carriers' density n. With one time between collisions, the factor r is 1 for a single parabolic band, and departs from it where bands are warped or where light and heavy carriers conduct together. The sums were taken on a mesh of 75×75×15. For each carrier, S is the sum of v²(−∂f/∂E) along an axis, in 1/mₑ, and A is that of the slopes times the band's curvature in the plane of two axes, in 1/mₑ². For a field along axis 3, r₃ = A₁₂/(S₁S₂), and likewise for the others. None is given where the carriers would have to move along an axis with a mass over 3, since they would hop. A time that changes with energy would raise r. The fit and these sums took 6 s on 16 CPUs (AMD EPYC).

For electrons, axes 1, 2 and 3 lie along [0 −1 0], [−1 0 0] and [0 0 1].

| T (K) | Per cm³ | S₁ | S₂ | S₃ | A₂₃ | A₁₃ | A₁₂ | r₃ |
| --- | --- | --- | --- | --- | --- | --- | --- | --- |
| 300 | 10¹⁷ | 1.788 | 1.623 | 0.05420 | 0.06692 | 0.01273 | 3.277 | 1.13 |
| 300 | 10¹⁹ | 1.713 | 1.582 | 0.05609 | 0.07022 | 0.01631 | 3.069 | 1.13 |
| 300 | 10²⁰ | 1.479 | 1.470 | 0.05573 | 0.08030 | 0.04282 | 2.447 | 1.13 |
| 600 | 10¹⁷ | 1.472 | 1.484 | 0.05038 | 0.06799 | 0.02458 | 2.443 | 1.12 |
| 600 | 10¹⁹ | 1.457 | 1.477 | 0.05016 | 0.06800 | 0.02513 | 2.403 | 1.12 |
| 600 | 10²⁰ | 1.366 | 1.442 | 0.04703 | 0.06518 | 0.02566 | 2.169 | 1.10 |
| 900 | 10¹⁷ | 1.300 | 1.444 | 0.04371 | 0.05866 | 0.02093 | 2.059 | 1.10 |
| 900 | 10¹⁹ | 1.294 | 1.442 | 0.04349 | 0.05837 | 0.02086 | 2.043 | 1.10 |
| 900 | 10²⁰ | 1.244 | 1.430 | 0.04146 | 0.05554 | 0.01956 | 1.930 | 1.09 |

### Limits

A mass's error bar is its largest change when a tenth of the k-points is left out of the fit. That covers the sampling alone, and not the functional or the model. Along [0 0 1] the electrons' mass is over 3, so their motion that way would be by hopping, and band transport's values along it aren't to be believed. Spin–orbit coupling is left out of S6, though heavy elements make up much of a band edge in the run that relaxed the cell, so that side's mass is uncertain. Any open shell's filling is the one in which the run settled, and wasn't compared with others. No Boltzmann mobility is given. Moments that heat has disordered would scatter the carriers and change their bands, which this calculation leaves out. Whether the crystal can be doped is a question for its defects.

## Thermoelectric transport in Ba5VSe4N2 (S6)

The bands are VASP's, in r²SCAN, with a Hubbard U where the polymorph has one.

The values are those of state S6, which stands for the polymorph. The bands, and any rates of scattering, are those of the calculation of the carriers.

### From the bands alone

The Seebeck coefficient S is the mean entropy that a carrier takes with it, over its charge. It depends on how the time between collisions changes with energy, and not on its size, so with few carriers, all of one kind, the bands nearly settle it. Rigid bands are filled to each doping. Two simple models show how much it hangs on the scattering: one time for all carriers, and a rate in proportion to the density of states, as sound waves give. σ/τ is the conductivity for each second of that one time. A mean S is tr(σS)/tr σ, in which each direction counts by its conductivity, so off-diagonal terms can put it outside the three entries shown. The second model's rate can turn the sign of S, which is that model's doing and no prediction. Where heat excites about as many carriers as the doping gives, electrons and holes cancel in S, which then hangs on the gap and on the ratio of their times.

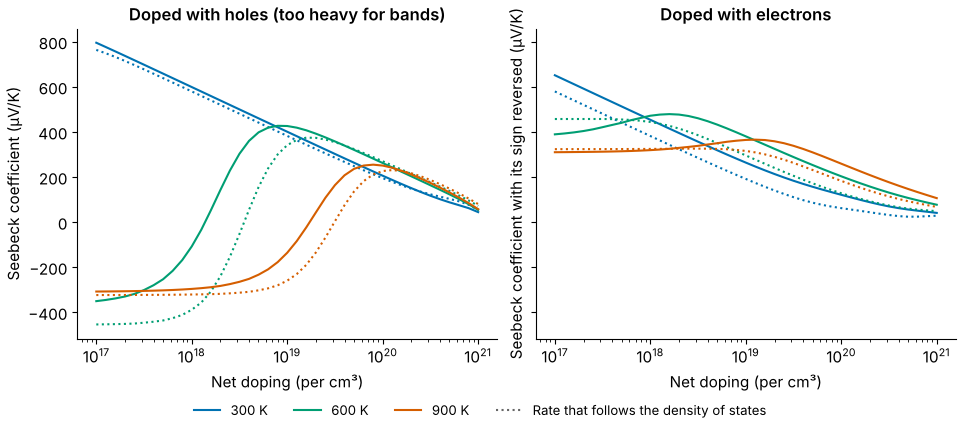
The Seebeck coefficient of Ba5VSe4N2 (S6) from its bands alone, for grains side by side. Solid lines give every carrier the same time between collisions, and dotted ones a rate of scattering in proportion to the density of states. Where the carriers are too heavy for bands, the values are only formal.

With holes, which are too heavy for band transport, so that these are formal values, BoltzTraP2's sums give the following, with S in μV/K:

| T (K) | Net doping per cm³ | Fermi level into the band (eV) | S xx | S yy | S zz | Mean S | Mean S in the second model | σ/τ (S/(m s)) |
| --- | --- | --- | --- | --- | --- | --- | --- | --- |
| 300 | 10¹⁷ | −0.190 | +800 | +764 | +497 | +795 | +764 | 7.96×10¹⁴ |
| 300 | 3×10¹⁷ | −0.161 | +706 | +677 | +657 | +703 | +682 | 2.39×10¹⁵ |
| 300 | 10¹⁸ | −0.130 | +602 | +574 | +588 | +599 | +580 | 7.95×10¹⁵ |
| 300 | 3×10¹⁸ | −0.101 | +508 | +480 | +496 | +504 | +485 | 2.38×10¹⁶ |
| 300 | 10¹⁹ | −0.070 | +404 | +376 | +393 | +401 | +382 | 7.89×10¹⁶ |
| 300 | 3×10¹⁹ | −0.040 | +310 | +281 | +300 | +307 | +290 | 2.33×10¹⁷ |
| 300 | 10²⁰ | −0.004 | +209 | +178 | +198 | +206 | +195 | 7.34×10¹⁷ |
| 300 | 3×10²⁰ | +0.037 | +125 | +85 | +95 | +121 | +126 | 1.91×10¹⁸ |
| 300 | 10²¹ | +0.131 | +46 | +28 | −22 | +45 | +54 | 5.34×10¹⁸ |
| 600 | 10¹⁷ | −0.315 | −207 | −543 | −596 | −350 | −453 | 2.53×10¹⁶ |
| 600 | 3×10¹⁷ | −0.308 | −144 | −539 | −607 | −305 | −447 | 2.35×10¹⁶ |
| 600 | 10¹⁸ | −0.286 | +85 | −494 | −640 | −107 | −388 | 2.05×10¹⁶ |
| 600 | 3×10¹⁸ | −0.244 | +397 | −206 | −694 | +287 | −76 | 2.48×10¹⁶ |
| 600 | 10¹⁹ | −0.184 | +444 | +275 | −638 | +426 | +341 | 6.31×10¹⁶ |
| 600 | 3×10¹⁹ | −0.126 | +366 | +320 | −169 | +362 | +358 | 1.83×10¹⁷ |
| 600 | 10²⁰ | −0.060 | +265 | +235 | +156 | +262 | +270 | 5.92×10¹⁷ |
| 600 | 3×10²⁰ | +0.010 | +170 | +145 | +115 | +168 | +181 | 1.67×10¹⁸ |
| 600 | 10²¹ | +0.132 | +53 | +70 | −7 | +55 | +72 | 4.65×10¹⁸ |
| 900 | 10¹⁷ | −0.329 | −223 | −426 | −452 | −308 | −323 | 2.45×10¹⁷ |
| 900 | 3×10¹⁷ | −0.328 | −219 | −426 | −453 | −305 | −323 | 2.43×10¹⁷ |
| 900 | 10¹⁸ | −0.324 | −205 | −427 | −457 | −296 | −321 | 2.36×10¹⁷ |
| 900 | 3×10¹⁸ | −0.314 | −163 | −427 | −468 | −267 | −313 | 2.20×10¹⁷ |
| 900 | 10¹⁹ | −0.282 | −4 | −410 | −501 | −136 | −259 | 1.88×10¹⁷ |
| 900 | 3×10¹⁹ | −0.219 | +236 | −229 | −562 | +153 | −12 | 2.16×10¹⁷ |
| 900 | 10²⁰ | −0.125 | +263 | +133 | −571 | +251 | +227 | 5.28×10¹⁷ |
| 900 | 3×10²⁰ | −0.026 | +180 | +162 | −280 | +178 | +191 | 1.46×10¹⁸ |
| 900 | 10²¹ | +0.128 | +56 | +79 | −51 | +58 | +80 | 3.93×10¹⁸ |

With four different tenths of the k-points left out of the fit, the mean S at 300 K and 10¹⁹ holes per cm³ is +400.9, +401.0, +401.0 and +400.9.

With electrons, BoltzTraP2's sums give the following, with S in μV/K:

| T (K) | Net doping per cm³ | Fermi level into the band (eV) | S xx | S yy | S zz | Mean S | Mean S in the second model | σ/τ (S/(m s)) |
| --- | --- | --- | --- | --- | --- | --- | --- | --- |
| 300 | 10¹⁷ | −0.132 | −656 | −646 | −682 | −651 | −579 | 3.25×10¹⁵ |
| 300 | 3×10¹⁷ | −0.103 | −562 | −551 | −587 | −557 | −485 | 9.75×10¹⁵ |
| 300 | 10¹⁸ | −0.072 | −459 | −448 | −484 | −454 | −382 | 3.24×10¹⁶ |
| 300 | 3×10¹⁸ | −0.042 | −366 | −355 | −389 | −361 | −289 | 9.66×10¹⁶ |
| 300 | 10¹⁹ | −0.008 | −269 | −258 | −286 | −264 | −192 | 3.15×10¹⁷ |
| 300 | 3×10¹⁹ | +0.030 | −191 | −182 | −194 | −187 | −114 | 9.01×10¹⁷ |
| 300 | 10²⁰ | +0.087 | −124 | −120 | −107 | −121 | −62 | 2.82×10¹⁸ |
| 300 | 3×10²⁰ | +0.167 | −77 | −66 | −53 | −72 | −33 | 7.91×10¹⁸ |
| 300 | 10²¹ | +0.315 | −46 | −35 | −36 | −41 | −29 | 2.33×10¹⁹ |
| 600 | 10¹⁷ | −0.219 | −267 | −544 | −585 | −389 | −457 | 2.75×10¹⁶ |
| 600 | 3×10¹⁷ | −0.212 | −315 | −543 | −575 | −419 | −457 | 3.01×10¹⁶ |
| 600 | 10¹⁸ | −0.190 | −422 | −526 | −539 | −472 | −444 | 4.24×10¹⁶ |
| 600 | 3×10¹⁸ | −0.148 | −459 | −468 | −470 | −463 | −389 | 9.08×10¹⁶ |
| 600 | 10¹⁹ | −0.087 | −388 | −373 | −371 | −380 | −296 | 2.82×10¹⁷ |
| 600 | 3×10¹⁹ | −0.025 | −301 | −285 | −280 | −293 | −209 | 8.31×10¹⁷ |
| 600 | 10²⁰ | +0.053 | −212 | −195 | −185 | −203 | −128 | 2.68×10¹⁸ |
| 600 | 3×10²⁰ | +0.147 | −144 | −123 | −118 | −134 | −76 | 7.62×10¹⁸ |
| 600 | 10²¹ | +0.308 | −84 | −69 | −66 | −77 | −49 | 2.33×10¹⁹ |
| 900 | 10¹⁷ | −0.211 | −227 | −426 | −451 | −310 | −324 | 2.47×10¹⁷ |
| 900 | 3×10¹⁷ | −0.210 | −231 | −425 | −450 | −312 | −324 | 2.49×10¹⁷ |
| 900 | 10¹⁸ | −0.206 | −243 | −424 | −446 | −319 | −325 | 2.57×10¹⁷ |
| 900 | 3×10¹⁸ | −0.196 | −274 | −420 | −436 | −337 | −326 | 2.82×10¹⁷ |
| 900 | 10¹⁹ | −0.164 | −337 | −398 | −401 | −365 | −316 | 3.95×10¹⁷ |
| 900 | 3×10¹⁹ | −0.098 | −344 | −338 | −334 | −341 | −266 | 8.36×10¹⁷ |
| 900 | 10²⁰ | +0.002 | −270 | −248 | −241 | −259 | −183 | 2.57×10¹⁸ |
| 900 | 3×10²⁰ | +0.116 | −191 | −168 | −163 | −180 | −117 | 7.39×10¹⁸ |
| 900 | 10²¹ | +0.294 | −113 | −98 | −92 | −107 | −68 | 2.31×10¹⁹ |

With four different tenths of the k-points left out of the fit, the mean S at 300 K and 10¹⁹ electrons per cm³ is −264.2, −263.7, −264.6 and −261.2.

### Limits

The error bar on a Seebeck coefficient from the bands alone is its largest change when a tenth of the k-points is left out of the fit. That covers the sampling alone, and not the functional or the model. Along [0 0 1] the electrons' mass is over 3, so their motion that way would be by hopping, and band transport's values along it aren't to be believed. Spin–orbit coupling is left out of S6, though heavy elements make up much of a band edge in the run that relaxed the cell, so that side's mass is uncertain. U − J is 1.8 eV on V d, as fixed by matching HSE06's moment in this compound. The moments were started parallel, as in the lowest of the calculated orders, and the cell ended with 4.0 μB. That state is kept at every temperature. That parts the two spins' edges by over 1.2 eV for holes and 8 meV for electrons. Once heat disorders the moments both spins would count alike, which can double a band's effective density of states and add up to (k/e) ln 2 to the size of its Seebeck coefficient. Any open shell's filling is the one in which the run settled, and wasn't compared with others. No power factor is given. Moments that heat has disordered would scatter the carriers and change their bands, which this calculation leaves out. The holes are so heavy that they may hop, and the Seebeck coefficient of a band then doesn't apply. The bands are taken as rigid, and as they are at 0 K. Whether the crystal can be doped so far, or survives these temperatures, isn't decided here.
